# Simulated properties of CuBPbBr7, polymorph S13

The nominal charges in CuBPbBr7 are Cu +2, B +3, Pb +2 and Br -1. A structure search gave the polymorphs and their orderings their names. “The learned potential” is the interatomic potential of that search. Our DFT code, like VASP, is a plane-wave DFT code. r²SCAN+EpsX is a hybrid whose share of exact exchange is set by the crystal's calculated ε∞. These logs supplement a report on the compound, whose other calculations supply the inputs that aren't derived here.

S13, an ordered state, as relaxed in r²SCAN+rVV10 with no U, in fractional coordinates:
P1; a 4.203, b 6.122, c 23.819, α 93.1, β 94.2, γ 96.3
Cu 0.053 0.008 0.504
Cu 0.553 0.508 0.504
B 0.588 0.086 0.265
B 0.518 0.924 0.742
Pb 0.373 0.759 0.069
Pb 0.735 0.251 0.938
Br 0.664 0.823 0.812
Br 0.655 0.211 0.721
Br 0.232 0.729 0.691
Br 0.213 0.339 0.861
Br 0.173 0.336 0.566
Br 0.451 0.799 0.286
Br 0.443 0.187 0.195
Br 0.873 0.282 0.316
Br 0.279 0.277 0.041
Br 0.830 0.733 0.966
Br 0.933 0.680 0.442
Br 0.669 0.838 0.565
Br 0.436 0.178 0.443
Br 0.896 0.671 0.146
Cu has 4 Br at 2.40–2.45 Å; B has 3 Br at 1.89–1.91 Å; Pb has 6 Br at 2.85–3.34 Å.
By those neighbours, the Cu polyhedra share edges with one another and form chains; no two B share an anion; the Pb polyhedra share corners and edges with one another and form sheets. All the bonds between cations and anions together form isolated groups, chains and sheets.

A calculation below may use another cell or other axes, or relax the structure again.

## Magnetism of CuBPbBr7, polymorph S13

These runs look for the magnetic ground state. They fix a Hubbard U, try several fillings of the open shells, and go on to compare spin orders where there are any to compare.

Starting structure, polymorph S13, as r²SCAN+rVV10 relaxed it
atoms  volume (Å³ an atom)
20     30.316

Our DFT code, linear response in r²SCAN+U, polymorph S13, in a first state, with U in = Cu 4.0 eV, cell repeated 2×2×1
Crystal: 80 atoms, lattice volume = 2425.311 Å³
Cu (atom 2 and its equivalents): n₀ = 9.5463, χ₀ = -0.1305 eV⁻¹, χ = -0.0885 eV⁻¹, U = 3.635 eV
Cu (atom 3 and its equivalents): n₀ = 9.5410, χ₀ = -0.1304 eV⁻¹, χ = -0.0890 eV⁻¹, U = 3.573 eV

Our DFT code, linear response in r²SCAN+U, polymorph S13, in the lowest state of the search below, with U in = Cu 3.6 eV, cell repeated 2×2×1
Crystal: 80 atoms, lattice volume = 2425.311 Å³
Cu (atom 2 and its equivalents): n₀ = 9.5420, χ₀ = -0.1311 eV⁻¹, χ = -0.0891 eV⁻¹, U = 3.596 eV
Cu (atom 3 and its equivalents): n₀ = 9.5369, χ₀ = -0.1309 eV⁻¹, χ = -0.0895 eV⁻¹, U = 3.536 eV

U by element, polymorph S13. The U used comes from the state before the last search, as the mean over that element's sites, and the last column is how far it moves when recalculated in that search's lowest state
element  U used (eV)  from             change (eV)
Cu       3.6          linear response  -0.03

Occupation-matrix control in r²SCAN+U, polymorph S13, Cu with 9 electrons: 5 of 5 starts converged, and the lowest 5 end within 1 meV an ion of each other
above lowest (eV an ion)  gap (eV)  moments (μB)
0.0000                    0.61      Cu +0.47,+0.48 Br |m| 0.00 to 0.18

Our DFT code, U-ramping in r²SCAN+U, polymorph S13 (some columns)
ramp step   1: up U = 0.0000 eV  F+E_penalty+E_count = -76530.26670190 eV  (n_scf = 28, accepted)
ramp step   2: up U = 0.2500 eV  F+E_penalty+E_count = -76530.19574346 eV  (n_scf = 9, accepted)
ramp step   3: up U = 0.5000 eV  F+E_penalty+E_count = -76530.12498998 eV  (n_scf = 9, accepted)
ramp step   4: up U = 1.0000 eV  F+E_penalty+E_count = -76529.98407586 eV  (n_scf = 9, accepted)
ramp step   5: up U = 1.5000 eV  F+E_penalty+E_count = -76529.84392269 eV  (n_scf = 9, accepted)
ramp step   6: up U = 2.2500 eV  F+E_penalty+E_count = -76529.63506519 eV  (n_scf = 11, accepted)
ramp step   7: up U = 3.0000 eV  F+E_penalty+E_count = -76529.42781641 eV  (n_scf = 11, accepted)
ramp step   8: up U = 3.6000 eV  F+E_penalty+E_count = -76529.26317670 eV  (n_scf = 11, accepted)

The routes to the ground state at that U, polymorph S13. Each is named for its start, which the run is free to leave. The fillings tried have the nominal charge's count of electrons, or one within an electron of it. Where none of them beat the state that the search began with, an element's lowest filling is that state's
route                          E (eV)        gap (eV)  moments (μB)
lowest of all                  -76529.26318  0.606     Cu +0.47,+0.48 Br |m| 0.00 to 0.18
each element's lowest filling  -76529.26318  0.606     Cu +0.47,+0.48 Br |m| 0.00 to 0.18
Our code's search              -76529.26318  0.606     Cu +0.47,+0.48 Br |m| 0.00 to 0.18
U-ramping                      -76529.26318  0.606     Cu +0.47,+0.48 Br |m| 0.00 to 0.18

The state that goes on, after relaxation of the cell and atoms in r²SCAN+U+D4, polymorph S13
state      atoms  volume (Å³ an atom)  space group  E (eV)        gap (eV)  moments (μB)
filling 1  20     31.096               P-1          -76531.25062  0.609     Cu +0.47,+0.48 Br |m| 0.00 to 0.18

The primitive cell to which the supercells and wavevectors below refer, and its spins, polymorph S13
a =   4.2425   0.0076   0.0107  (Å; length 4.243)
b =  -0.7183   6.1045   0.0081  (Å; length 6.147)
c =  -1.8731  -1.4852  24.0016  (Å; length 24.120)
element  fractional position   moment (μB)
Cu       0.0546 0.0062 0.5036  +0.47
Cu       0.5542 0.5063 0.5037  +0.48

Collinear spin orders in r²SCAN+U, polymorph S13: the lowest 14 of 50, each against parallel spins in its own supercell (rows of the matrix on the primitive cell)
supercell    spins     above parallel (meV a primitive cell)  gap (eV)
101/011/004  uududdud  -29.681                                1.06
101/011/004  uuuudddd  -29.535                                1.06
101/010/002  uudd      -29.466                                1.05
100/011/002  uudd      -29.327                                1.06
101/011/004  ddduuuud  -29.222                                1.05
101/011/003  uududd    -21.586                                0.96
100/011/003  uuuddd    -21.476                                0.96
101/010/003  uuuddd    -21.398                                0.96
101/011/003  uuuudd    -20.982                                0.94
101/010/003  uuuudd    -20.916                                0.93
101/012/004  uuuduudd  -19.728                                0.92
102/011/004  uuuuuddd  -19.702                                0.93
101/011/004  uuuuuddd  -19.582                                0.81
101/011/004  uuuududd  -16.758                                0.76

The order that is called the lowest from here on, polymorph S13
uudd in 101/010/002
It lies 0.215 meV a primitive cell above uududdud in 101/011/004, and is taken because a near-tie goes to the earlier supercell in a fixed list, and to parallel spins.

Heisenberg fit, E = −Σ J s·s′ over pairs of unit spins within 13.5 Å, polymorph S13: 49 orders, rms energy 18.050 meV, rms miss of an order that is left out 1.273 meV
pair   distance (Å)  pairs a cell  J (meV)  error (meV)
Cu–Cu  3.53–3.53     2             8.760    0.106
Cu–Cu  3.93–3.93     2             0.002    0.105
Cu–Cu  4.24–4.24     2             -0.020   0.115
Cu–Cu  6.15–6.15     2             0.134    0.092
Cu–Cu  6.74–6.74     2             0.062    0.174
Cu–Cu  7.06–7.06     2             -11.588  0.087
Cu–Cu  7.38–7.38     2             0.092    0.166
Cu–Cu  7.86–7.86     2             -0.145   0.142
Cu–Cu  8.48–8.49     2             0.001    0.066
Cu–Cu  9.22–9.22     2             -0.052   0.099
Cu–Cu  9.69–9.70     2             0.104    0.100
Cu–Cu  9.89–9.89     2             0.044    0.172
Cu–Cu  10.58–10.58   2             -0.685   0.096
Cu–Cu  10.70–10.70   2             0.018    0.148
Cu–Cu  11.04–11.04   2             0.041    0.169
Cu–Cu  11.37–11.38   2             -0.105   0.158
Cu–Cu  11.79–11.79   2             0.023    0.123
Cu–Cu  12.29–12.29   2             -0.028   0.066
Cu–Cu  12.53–12.53   2             -0.014   0.172
Cu–Cu  12.73–12.73   2             0.011    0.097
Cu–Cu  13.23–13.23   2             0.057    0.135
Cu–Cu  13.46–13.46   2             -0.017   0.169
Cu–Cu  13.48–13.48   2             -0.145   0.133

Our DFT code, HSE06, polymorph S13, the lowest order, run in supercell 101/010/002
Crystal: 40 atoms, lattice volume = 1243.828 Å³
Magnetization: 0.0000 μB (170.0000 up, 170.0000 down)
Absolute magnetization: 4.0990 μB (∫|ρ↑−ρ↓|, with the PAW one-centre terms)
E sigma→0 (E₀):  -152766.102317 eV

Our DFT code, HSE06, polymorph S13, a rival (uuud in 101/010/002), run in supercell 101/010/002
Crystal: 40 atoms, lattice volume = 1243.828 Å³
Magnetization: 2.0000 μB (171.0000 up, 169.0000 down)
Absolute magnetization: 4.1364 μB (∫|ρ↑−ρ↓|, with the PAW one-centre terms)
E sigma→0 (E₀):  -152766.079204 eV

That rival above the lowest order, polymorph S13. It is the closest among the orders that fit one supercell with the lowest, kept their moments before the hybrid and differ from it in the fitted pairs' alignments. The hybrid's difference is rounded to a hundredth of a meV
functional  meV a primitive cell
r²SCAN+U    19.494
HSE06       11.560
other orders that lie below that rival in r²SCAN+U and weren't run in HSE06: 21, the nearest within 0.069 meV of the lowest

Classical Monte Carlo on the fitted couplings, without anisotropy, polymorph S13. The order parameter m is the root of the spins' share in their strongest wavevector, and the other columns are the largest cell's. χ is from the net moment's mean square with nothing subtracted, so in a cell with a net moment it grows with the cell
T (K)  m, 384 spins  m, 864 spins  m, 3456 spins  C (k_B a spin)  χ (μB/T a spin)  net moment / saturation  wavevector
7.46   0.730         0.805         0.578          0.90            0.000227         0.003                    0.458 0.111 0.25
9.9    0.627         0.719         0.555          0.99            0.000239         0.003                    0.458 0.111 0
12.2   0.610         0.631         0.511          1.20            0.000235         0.004                    0.458 0.111 0.25
16.2   0.432         0.623         0.430          1.29            0.000233         0.004                    0.458 0.111 0.75
20.1   0.394         0.531         0.429          1.01            0.000244         0.005                    0.458 0.111 0.75
26.7   0.327         0.306         0.240          1.32            0.00028          0.006                    0.458 0.111 0.75
35.4   0.275         0.210         0.129          0.97            0.000308         0.007                    0.5 0.056 0.25
47     0.240         0.177         0.097          0.85            0.000293         0.008                    0.458 0 0.5
58.1   0.226         0.161         0.088          0.73            0.000322         0.010                    0.5 0.056 0.25

Peaks in that Monte Carlo, polymorph S13
spins  peak of m's variance (K)  maximum of smoothed C (K)  its height (k_B a spin)
384    5.03                      17.4                       1.40
864    6.97                      23.1                       1.38
3456   23.51                     23.1                       1.64
peak of m's variance for 8 sets of couplings drawn from the fit's errors, each cooled through half as many temperatures, 384 spins (K): 6.2, 23.57, 11.56, 6.45, 20.94, 6.5, 18.63, 15.59
their standard deviation (K): 7.0
m at the lowest temperature (2 K), from the smallest cell to the largest: 0.715, 0.710, 0.571
the largest cell's strongest wavevector at the 32 temperatures below the peak: 0.458 0.111 0.75 at 11; 0.458 0.111 0.5 at 8; 0.458 0.111 0.25 at 8; 0.458 0.111 0 at 5
its highest m there: 0.708

The lowest order after its own relaxation in r²SCAN+U+D4, polymorph S13. A supercell has its own k-mesh, so this energy doesn't compare with the primitive cell's
state         atoms  volume (Å³ an atom)  space group  E (eV)         gap (eV)  moments (μB)
lowest order  40     31.437               P1           -153062.57361  1.151     Cu +0.46,+0.46,-0.46,-0.46 Br |m| 0.00 to 0.17



Our DFT code, the lowest of the runs with spin–orbit coupling, polymorph S13. Fully relativistic potentials give this energy a zero of its own.
r²SCAN+U gives a shell that isn't half full too little orbital moment, in an f shell by several times, so its orbital and total moments here are unreliable
Magnetization: |M| = 0.0000 μB,  M = (-0.0000, +0.0000, +0.0000) μB
E sigma→0 (E₀):  -152821.437645 eV
--- Hubbard shell moments (per corrected site; Tr N in electrons; μ in μ_B) ---
  shell 0 (Cu): Tr N=9.5490  μ_S=(-0.2990, -0.2488, +0.1398)  μ_L=(-0.0087, -0.0026, +0.0013)  μ=(-0.3077, -0.2515, +0.1411)
  shell 1 (Cu): Tr N=9.5487  μ_S=(-0.2988, -0.2487, +0.1396)  μ_L=(-0.0091, -0.0026, +0.0010)  μ=(-0.3079, -0.2513, +0.1407)
  shell 2 (Cu): Tr N=9.5490  μ_S=(+0.2990, +0.2488, -0.1398)  μ_L=(+0.0087, +0.0026, -0.0013)  μ=(+0.3077, +0.2515, -0.1411)
  shell 3 (Cu): Tr N=9.5487  μ_S=(+0.2988, +0.2487, -0.1396)  μ_L=(+0.0091, +0.0026, -0.0010)  μ=(+0.3079, +0.2513, -0.1407)

Our DFT code, high-frequency dielectric tensor by linear response in HSE06, polymorph S13, and the hybrid's share of exact exchange
  3.610    0.328    0.012
  0.328    3.827    0.044
  0.012    0.044    3.385
3 / trace = 3 / 10.823 = 0.277
Our DFT code warned that the k-mesh looks too coarse for this response.

### Limits

An order is the lowest only among the collinear ones that were tried, and on the one state of the open shells that they started from. Any temperature is for classical spins with fitted couplings. For an open f shell that isn't half filled, those leave out the shell's large anisotropy, and the temperature is no prediction.

## Charges and bonding of CuBPbBr7 in polymorph S13

It is one ordered structure, in space group P1.

Bader's analysis divides space at the surfaces across which the electron density has no gradient, so that each nucleus has a basin. The basins were found in the density of all electrons, rebuilt from the projector-augmented waves, with the weights of Yu and Trinkle in critic2. The smooth valence density was then added up in them, since a grid can't resolve the cusps at the nuclei.

The cell has 20 atoms, and these vectors in Å, which fix the axes x, y and z and all fractional coordinates: a₁ = (4.2029, 0.0174, 0.0161); a₂ = (-0.6973, 6.0819, 0.0033); a₃ = (-1.8279, -1.4994, 23.7009). The density is that of r²SCAN+rVV10 in VASP at 600 eV, on a 6×4×1 mesh of k-points, and is tabulated on a grid of 64×90×360 points. A Hubbard U − J of 3.1 eV on the d shell of Cu is added, as calculated in VASP for this composition, chosen within the range tried to match HSE06's moment, and the structure is kept as it was relaxed, without a U and with the relaxation's own spins. The spins are in the lowest collinear order that was found for a cell of 20 atoms, with all parallel.

```
       N       E                     dE             d eps       ncg     rms          rms(c)
DAV:   1     0.285489678130E+04    0.28549E+04   -0.81521E+04  7232   0.206E+03
DAV:   2     0.309710852172E+03   -0.25452E+04   -0.23938E+04  8080   0.776E+02
DAV:   3    -0.279952639504E+03   -0.58966E+03   -0.55780E+03 10896   0.481E+02
DAV:   4    -0.370536714787E+03   -0.90584E+02   -0.87115E+02 11872   0.214E+02
DAV:   5    -0.378225320985E+03   -0.76886E+01   -0.75194E+01 11848   0.891E+01
DAV:   6    -0.378953394948E+03   -0.72807E+00   -0.71626E+00 11656   0.249E+01    0.133E+01
DAV:   7    -0.340006430930E+03    0.38947E+02   -0.28554E+01  9544   0.124E+02    0.744E+00
DAV:   8    -0.339809358089E+03    0.19707E+00   -0.27453E+00 11688   0.174E+01    0.551E+00
DAV:   9    -0.339620937638E+03    0.18842E+00   -0.13186E+00 10448   0.146E+01    0.282E+00
DAV:  10    -0.339721724376E+03   -0.10079E+00   -0.68562E-01 11440   0.184E+01    0.119E+00
DAV:  11    -0.339741009947E+03   -0.19286E-01   -0.11632E-01 11088   0.306E+00    0.990E-01
DAV:  12    -0.339734172622E+03    0.68373E-02   -0.71208E-02 10232   0.877E+00    0.388E-01
DAV:  13    -0.339737167995E+03   -0.29954E-02   -0.23619E-02 10896   0.293E+00    0.216E-01
DAV:  14    -0.339737008748E+03    0.15925E-03   -0.67262E-03 10608   0.218E+00    0.961E-02
DAV:  15    -0.339736918768E+03    0.89980E-04   -0.10953E-03 11088   0.327E-01    0.456E-02
DAV:  16    -0.339736844214E+03    0.74554E-04   -0.34708E-04 10856   0.166E-01    0.233E-02
DAV:  17    -0.339736825509E+03    0.18705E-04   -0.71646E-05  9080   0.116E-01    0.135E-02
DAV:  18    -0.339736796826E+03    0.28683E-04   -0.31204E-05  6216   0.160E-01    0.782E-03
DAV:  19    -0.339736797218E+03   -0.39236E-06   -0.88249E-05  7960   0.117E-01    0.644E-03
DAV:  20    -0.339736794220E+03    0.29983E-05   -0.36951E-05  6920   0.572E-02
   1 F= -.33973679E+03 E0= -.33973679E+03  d E =-.192077E-11  mag=     2.0000
```

This is critic2's table, with the atoms in order of atomic number. Volumes are in bohr³, each of 0.14818 Å³. The last column has the valence electrons in each basin, and the columns cp, ncp and mult, which label the sites, aren't used. Nor are Pop and Lap, the sums of the whole density and its Laplacian, which the cusps spoil.

```
* Integrated atomic properties
# Integrable properties 1 to 4
# Id   cp   ncp   Name  Z   mult     Volume            Pop             Lap          electrons
  1    1    1      B    5   --   3.28356022E+01  3.28824708E+00  9.07561967E-03  1.29469435E+00
  2    2    2      B    5   --   3.28162969E+01  3.31020001E+00 -1.49923305E-02  1.29499105E+00
  3    3    3      Cu   29  --   8.30270088E+01  2.67865801E+01  1.46648518E-02  1.81291973E+01
  4    4    4      Cu   29  --   8.37578006E+01  2.67847604E+01  5.48515248E-02  1.81251789E+01
  5    5    5      Br   35  --   2.54849789E+02  3.41548664E+01  1.97612941E-01  7.57293309E+00
  6    6    6      Br   35  --   2.74181261E+02  3.46918683E+01  1.50556516E-02  7.56256800E+00
  7    7    7      Br   35  --   2.57272914E+02  3.48274112E+01 -2.56050842E-01  7.56317676E+00
  8    8    8      Br   35  --   2.58253261E+02  3.40832817E+01  2.30741867E-02  7.54615759E+00
  9    9    9      Br   35  --   2.33814304E+02  3.52097752E+01  8.43783054E-02  7.44203107E+00
  10   10   10     Br   35  --   2.74698994E+02  4.31482930E+01  3.10384632E-01  7.56278133E+00
  11   11   11     Br   35  --   2.55005269E+02  3.49428088E+01 -3.09410081E-01  7.57418306E+00
  12   12   12     Br   35  --   2.58028518E+02  3.45565240E+01 -3.97783888E-01  7.56211178E+00
  13   13   13     Br   35  --   2.52023903E+02  3.70625208E+01 -2.83104331E+00  7.62838838E+00
  14   14   14     Br   35  --   2.52074656E+02  4.19498254E+01  8.53932099E-01  7.62847844E+00
  15   15   15     Br   35  --   2.34591173E+02  3.52387160E+01  1.42390536E-01  7.44215564E+00
  16   16   16     Br   35  --   2.20143699E+02  3.41106201E+01  2.92943025E-01  7.43481336E+00
  17   17   17     Br   35  --   2.20550691E+02  3.47298371E+01 -2.56861464E-02  7.43485406E+00
  18   18   18     Br   35  --   2.58288674E+02  3.40555040E+01  2.54644928E-01  7.54604333E+00
  19   19   19     Pb   82  --   1.77752787E+02  8.40333784E+01  1.59543465E+00  1.48276727E+01
  20   20   20     Pb   82  --   1.77739322E+02  7.68947376E+01 -1.34763492E-02  1.48275895E+01
------------------------------------------------------------------------------------------------
  Sum                            4.09170593E+03  7.23859756E+02 -1.30264046E-11  1.74000000E+02
```

critic2 took 6.8 s, reading the grids included, with 16 threads (AMD EPYC).

The basins hold 174.000 of the cell's 174 valence electrons, and fill 606.33 of its 606.33 Å³. An atom's charge is the valence count that the calculation gives it, less the electrons N in its basin. Its radius is that of a sphere of the basin's volume.

The moments are sums of VASP's spin density in soft-edged spheres round the atoms, as large as can be without overlapping (radii Cu 1.09 Å). They miss the spin between the spheres, so they can lie below VASP's projected moments.

| Site | Atoms | Fractional position | Valence | N | Charge (e) | Volume (Å³) | Radius (Å) | Moment in a sphere (μB) |
| --- | --- | --- | --- | --- | --- | --- | --- | --- |
| Cu1 | 1 | 0.053 0.008 0.504 | 19 | 18.129 | +0.871 | 12.30 | 1.43 | +0.56 |
| Cu2 | 1 | 0.553 0.508 0.504 | 19 | 18.125 | +0.875 | 12.41 | 1.44 | +0.57 |
| B1 | 1 | 0.588 0.086 0.265 | 3 | 1.295 | +1.705 | 4.87 | 1.05 | 0.00 |
| B2 | 1 | 0.518 0.924 0.742 | 3 | 1.295 | +1.705 | 4.86 | 1.05 | 0.00 |
| Pb1 | 1 | 0.373 0.759 0.069 | 16 | 14.828 | +1.172 | 26.34 | 1.85 | 0.00 |
| Pb2 | 1 | 0.735 0.251 0.938 | 16 | 14.828 | +1.172 | 26.34 | 1.85 | 0.00 |
| Br1 | 1 | 0.664 0.823 0.812 | 7 | 7.573 | -0.573 | 37.76 | 2.08 | 0.00 |
| Br2 | 1 | 0.655 0.211 0.721 | 7 | 7.563 | -0.563 | 40.63 | 2.13 | 0.00 |
| Br3 | 1 | 0.232 0.729 0.691 | 7 | 7.563 | -0.563 | 38.12 | 2.09 | 0.00 |
| Br4 | 1 | 0.213 0.339 0.861 | 7 | 7.546 | -0.546 | 38.27 | 2.09 | 0.00 |
| Br5 | 1 | 0.173 0.336 0.566 | 7 | 7.442 | -0.442 | 34.65 | 2.02 | +0.09 |
| Br6 | 1 | 0.451 0.799 0.286 | 7 | 7.563 | -0.563 | 40.71 | 2.13 | 0.00 |
| Br7 | 1 | 0.443 0.187 0.195 | 7 | 7.574 | -0.574 | 37.79 | 2.08 | 0.00 |
| Br8 | 1 | 0.873 0.282 0.316 | 7 | 7.562 | -0.562 | 38.24 | 2.09 | 0.00 |
| Br9 | 1 | 0.279 0.277 0.041 | 7 | 7.628 | -0.628 | 37.35 | 2.07 | 0.00 |
| Br10 | 1 | 0.830 0.733 0.966 | 7 | 7.628 | -0.628 | 37.35 | 2.07 | 0.00 |
| Br11 | 1 | 0.933 0.680 0.442 | 7 | 7.442 | -0.442 | 34.76 | 2.02 | +0.09 |
| Br12 | 1 | 0.669 0.838 0.565 | 7 | 7.435 | -0.435 | 32.62 | 1.98 | +0.09 |
| Br13 | 1 | 0.436 0.178 0.443 | 7 | 7.435 | -0.435 | 32.68 | 1.98 | +0.09 |
| Br14 | 1 | 0.896 0.671 0.146 | 7 | 7.546 | -0.546 | 38.27 | 2.09 | 0.00 |

For an error bar the charges were found again in r²SCAN+U with lighter settings: 500 eV, a 3×2×1 mesh, a grid of 50×80×288 points and no rVV10.

```
* Integrated atomic properties
# Integrable properties 1 to 4
# Id   cp   ncp   Name  Z   mult     Volume            Pop             Lap          electrons
  1    1    1      B    5   --   3.36079714E+01  3.30296530E+00  2.03040881E-02  1.31725253E+00
  2    2    2      B    5   --   3.35954643E+01  3.32042314E+00  7.85511859E-03  1.31790445E+00
  3    3    3      Cu   29  --   8.30363097E+01  2.69512334E+01 -6.82502357E-02  1.81288412E+01
  4    4    4      Cu   29  --   8.38152849E+01  2.69569762E+01  1.48407316E-01  1.81250440E+01
  5    5    5      Br   35  --   2.54639271E+02  3.73562227E+01  3.50284217E-02  7.56388380E+00
  6    6    6      Br   35  --   2.74460224E+02  3.41253268E+01  2.27386045E-01  7.55512890E+00
  7    7    7      Br   35  --   2.56616451E+02  3.40128025E+01 -1.04435784E-01  7.55514806E+00
  8    8    8      Br   35  --   2.57655839E+02  3.45679773E+01  3.37241873E-01  7.54806006E+00
  9    9    9      Br   35  --   2.33975911E+02  3.50310747E+01 -2.85203890E-01  7.44317852E+00
  10   10   10     Br   35  --   2.75002601E+02  3.38879450E+01  2.38709415E-01  7.55648496E+00
  11   11   11     Br   35  --   2.54773688E+02  4.41774441E+01  8.33875296E-03  7.56422176E+00
  12   12   12     Br   35  --   2.57368166E+02  3.40428469E+01  6.10668641E-02  7.55417753E+00
  13   13   13     Br   35  --   2.52815536E+02  3.83835185E+01 -5.58874869E-01  7.63999214E+00
  14   14   14     Br   35  --   2.52865456E+02  3.39858027E+01  2.19855305E-02  7.64008540E+00
  15   15   15     Br   35  --   2.34753301E+02  3.38153638E+01 -2.51187830E-01  7.44318193E+00
  16   16   16     Br   35  --   2.20048647E+02  3.37727654E+01  2.51567486E-01  7.43539212E+00
  17   17   17     Br   35  --   2.20449904E+02  3.40481946E+01  5.69375064E-02  7.43531684E+00
  18   18   18     Br   35  --   2.57691944E+02  3.46752999E+01 -8.16309698E-01  7.54796233E+00
  19   19   19     Pb   82  --   1.77273696E+02  7.75967814E+01  1.34139260E+00  1.48144065E+01
  20   20   20     Pb   82  --   1.77260260E+02  8.58213361E+01 -6.71958709E-01  1.48143360E+01
------------------------------------------------------------------------------------------------
  Sum                            4.09170593E+03  7.19832300E+02  5.69266856E-12  1.73999999E+02
```

critic2 took 2.5 s, reading the grids included, with 16 threads (AMD EPYC).

Then they were found with those settings in the hybrid HSE06, with no U.

```
       N       E                     dE             d eps       ncg     rms          rms(c)
DAV:   1    -0.756520650401E+02   -0.75652E+02   -0.67832E+00  2420   0.277E+01    0.215E+00
DAV:   2    -0.756014893902E+02    0.50576E-01   -0.25830E-01  2872   0.946E+00    0.153E+00
DAV:   3    -0.755566086089E+02    0.44881E-01   -0.97762E-02  2748   0.506E+00    0.100E+00
DAV:   4    -0.755411848827E+02    0.15424E-01   -0.28083E-02  2308   0.250E+00    0.662E-01
DAV:   5    -0.755354983139E+02    0.56866E-02   -0.13413E-02  1996   0.182E+00    0.426E-01
DAV:   6    -0.755337459346E+02    0.17524E-02   -0.58356E-03  1620   0.842E-01    0.288E-01
DAV:   7    -0.755331117263E+02    0.63421E-03   -0.19555E-03  1180   0.582E-01    0.199E-01
DAV:   8    -0.755329072561E+02    0.20447E-03   -0.12890E-03  1132   0.368E-01    0.139E-01
DAV:   9    -0.755328161105E+02    0.91146E-04   -0.42079E-04   884   0.342E-01    0.101E-01
DAV:  10    -0.755327832016E+02    0.32909E-04   -0.33206E-04   840   0.289E-01    0.727E-02
DAV:  11    -0.755327802379E+02    0.29637E-05   -0.24048E-04   840   0.274E-01    0.529E-02
DAV:  12    -0.755327876233E+02   -0.73854E-05   -0.19170E-04   840   0.239E-01    0.390E-02
DAV:  13    -0.755327979276E+02   -0.10304E-04   -0.15901E-04   828   0.227E-01    0.284E-02
DAV:  14    -0.755328079734E+02   -0.10046E-04   -0.12191E-04   828   0.204E-01
   1 F= -.75532808E+02 E0= -.75532808E+02  d E =-.738933-123  mag=     2.0000
```

```
* Integrated atomic properties
# Integrable properties 1 to 4
# Id   cp   ncp   Name  Z   mult     Volume            Pop             Lap          electrons
  1    1    1      B    5   --   3.34772496E+01  3.30744192E+00  2.60781037E-02  1.32197580E+00
  2    2    2      B    5   --   3.34532620E+01  3.32432295E+00  6.93887950E-04  1.32204909E+00
  3    3    3      Cu   29  --   8.34717160E+01  2.69515562E+01 -7.24410947E-02  1.81288023E+01
  4    4    4      Cu   29  --   8.42557046E+01  2.69580878E+01  1.49615801E-01  1.81258347E+01
  5    5    5      Br   35  --   2.54842676E+02  3.73560961E+01  7.21640888E-02  7.56463956E+00
  6    6    6      Br   35  --   2.74642759E+02  3.41235234E+01  2.71343308E-01  7.55459491E+00
  7    7    7      Br   35  --   2.56731301E+02  3.40131058E+01 -8.42369186E-02  7.55642868E+00
  8    8    8      Br   35  --   2.58652905E+02  3.45833668E+01  2.45964042E-01  7.56290899E+00
  9    9    9      Br   35  --   2.33679841E+02  3.50303906E+01 -3.30374754E-01  7.44133461E+00
  10   10   10     Br   35  --   2.75191139E+02  3.38863566E+01  2.34854257E-01  7.55620635E+00
  11   11   11     Br   35  --   2.54971088E+02  4.41768325E+01  5.84896643E-02  7.56462807E+00
  12   12   12     Br   35  --   2.57473468E+02  3.40426726E+01  6.19030269E-02  7.55502389E+00
  13   13   13     Br   35  --   2.54157837E+02  3.84018032E+01 -6.72492503E-01  7.65726673E+00
  14   14   14     Br   35  --   2.54208830E+02  3.40040925E+01 -9.86713011E-02  7.65735901E+00
  15   15   15     Br   35  --   2.34461337E+02  3.38147124E+01 -2.45682862E-01  7.44139849E+00
  16   16   16     Br   35  --   2.19671545E+02  3.37716472E+01  2.36464635E-01  7.43311170E+00
  17   17   17     Br   35  --   2.20076755E+02  3.40471506E+01  5.39194996E-02  7.43312996E+00
  18   18   18     Br   35  --   2.58688177E+02  3.46907010E+01 -7.73991408E-01  7.56279850E+00
  19   19   19     Pb   82  --   1.74806408E+02  7.75621024E+01  1.11998718E+00  1.47802989E+01
  20   20   20     Pb   82  --   1.74791928E+02  8.57860729E+01 -2.53586646E-01  1.47802087E+01
------------------------------------------------------------------------------------------------
  Sum                            4.09170593E+03  7.19832036E+02 -2.58487676E-12  1.73999999E+02
```

The error bar is the root of the sum of the squares of the two changes in each element's mean. It covers the settings and the choice between these two functionals, and not the choice of how to divide space.

| Element | First run (e) | Lighter settings (e) | HSE06 (e) | ± |
| --- | --- | --- | --- | --- |
| Cu | +0.873 | +0.873 | +0.873 | 0.001 |
| B | +1.705 | +1.682 | +1.678 | 0.023 |
| Pb | +1.172 | +1.186 | +1.220 | 0.037 |
| Br | -0.536 | -0.534 | -0.539 | 0.004 |

Hirshfeld's rule divides space otherwise. It shares the density at each point among the atoms in proportion to their free, neutral densities, and usually gives smaller charges. Here it was applied to the smooth valence density of the first run.

```
* Integrated atomic properties
# Integrable properties 1 to 4
# Id   cp   ncp   Name  Z   mult     Volume            Pop             Lap          electrons
  1    1    1      B    5   --   1.03262668E+02  4.90057951E+00  1.82589139E+00  2.87001394E+00
  2    2    2      B    5   --   1.03103335E+02  4.92231603E+00  1.81621410E+00  2.87008327E+00
  3    3    3      Cu   29  --   1.22416238E+02  2.73823467E+01  3.74946702E-01  1.86891826E+01
  4    4    4      Cu   29  --   1.23782574E+02  2.73818306E+01  3.83093507E-01  1.86869105E+01
  5    5    5      Br   35  --   2.29208011E+02  3.36003786E+01 -6.59753738E-01  7.03112776E+00
  6    6    6      Br   35  --   2.50942765E+02  3.41517928E+01 -5.92512979E-01  7.03505386E+00
  7    7    7      Br   35  --   2.33303986E+02  3.42906360E+01 -6.24002753E-01  7.03864923E+00
  8    8    8      Br   35  --   2.24301491E+02  3.37304889E+01 -6.12690612E-01  7.19841690E+00
  9    9    9      Br   35  --   2.12656869E+02  3.49102398E+01 -2.01101432E-01  7.15989803E+00
  10   10   10     Br   35  --   2.51400060E+02  4.26080366E+01 -5.99404223E-01  7.03508505E+00
  11   11   11     Br   35  --   2.29296808E+02  3.43871371E+01 -6.61846543E-01  7.03119206E+00
  12   12   12     Br   35  --   2.34043975E+02  3.40208404E+01 -6.24861842E-01  7.03866889E+00
  13   13   13     Br   35  --   2.06434728E+02  3.66318489E+01 -8.64786187E-01  7.20366507E+00
  14   14   14     Br   35  --   2.06472063E+02  4.15191673E+01 -8.66432368E-01  7.20376770E+00
  15   15   15     Br   35  --   2.13420598E+02  3.49392845E+01 -2.01596048E-01  7.16007368E+00
  16   16   16     Br   35  --   2.01378565E+02  3.38123511E+01 -1.80337078E-01  7.15472060E+00
  17   17   17     Br   35  --   2.01756500E+02  3.44316807E+01 -1.81384419E-01  7.15482526E+00
  18   18   18     Br   35  --   2.24343053E+02  3.37027475E+01 -6.12671741E-01  7.19833899E+00
  19   19   19     Pb   82  --   2.60095592E+02  8.48373382E+01  1.54149589E+00  1.56201954E+01
  20   20   20     Pb   82  --   2.60086047E+02  7.76987144E+01  1.54174037E+00  1.56201308E+01
------------------------------------------------------------------------------------------------
  Sum                            4.09170593E+03  7.23859756E+02 -4.01252143E-10  1.74000000E+02
```

critic2 took 9.7 s, reading the grids included, with 16 threads (AMD EPYC).

| Element | Valence | Mean N | Hirshfeld charge (e) | Bader charge (e) |
| --- | --- | --- | --- | --- |
| Cu | 19 | 18.688 | +0.312 | +0.873 |
| B | 3 | 2.870 | +0.130 | +1.705 |
| Pb | 16 | 15.620 | +0.380 | +1.172 |
| Br | 7 | 7.117 | -0.117 | -0.536 |

The nominal charges are oxidation states that were assumed with the composition, and not calculated, so they need not be this structure's. Against them the mean Bader charges are Cu +0.87 for +2 (44%), B +1.71 for +3 (57%), Pb +1.17 for +2 (59%) and Br -0.54 for -1 (54%).

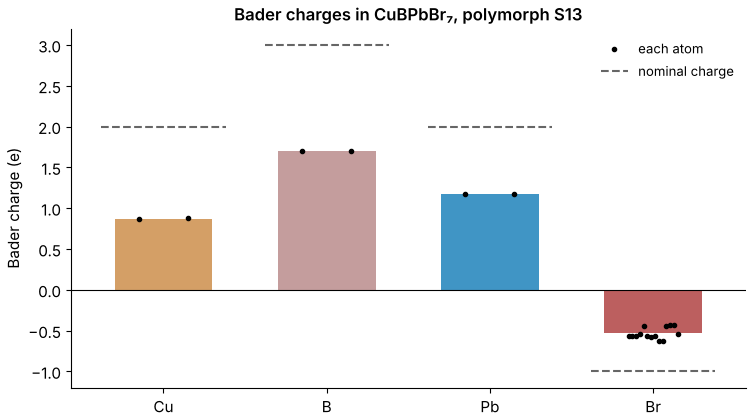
The Bader charge of each atom (dots) and each element's mean (bars), with the assumed nominal charges (dashed).

Neighbours are pairs with no third atom in the sphere that they span, and within 1.2 times either atom's nearest distance, with each distance scaled by the two covalent radii. A contact with under a fifth of the density of the densest one between the same elements is left out, as is one whose line dips twice. Along each pair's straight line the density of all electrons was interpolated, and its least value found. That lies close to the bond critical point of an unbent bond. It is low where closed shells touch, and higher where electrons are shared. Its place divides the distance into two radii.

| Pair | Distance (Å) | In the cell | Least density (e/Å³) | First radius (Å) | Second radius (Å) |
| --- | --- | --- | --- | --- | --- |
| B2–Br2 | 1.892 | 1 | 0.969 | 0.57 | 1.32 |
| B1–Br6 | 1.893 | 1 | 0.969 | 0.57 | 1.33 |
| B2–Br1 | 1.902 | 1 | 0.952 | 0.57 | 1.33 |
| B1–Br7 | 1.903 | 1 | 0.952 | 0.57 | 1.33 |
| B1–Br8 | 1.906 | 1 | 0.944 | 0.57 | 1.33 |
| B2–Br3 | 1.906 | 1 | 0.944 | 0.57 | 1.33 |
| Cu2–Br12 | 2.403 | 1 | 0.444 | 1.06 | 1.35 |
| Cu2–Br13 | 2.404 | 1 | 0.442 | 1.06 | 1.35 |
| Cu1–Br5 | 2.413 | 1 | 0.434 | 1.06 | 1.35 |
| Cu1–Br11 | 2.415 | 1 | 0.433 | 1.06 | 1.35 |
| Cu1–Br13 | 2.429 | 1 | 0.421 | 1.07 | 1.36 |
| Cu1–Br12 | 2.429 | 1 | 0.421 | 1.07 | 1.36 |
| Cu2–Br5 | 2.446 | 1 | 0.407 | 1.08 | 1.37 |
| Cu2–Br11 | 2.446 | 1 | 0.407 | 1.08 | 1.37 |
| Pb1–Br14 | 2.848 | 1 | 0.297 | 1.37 | 1.48 |
| Pb2–Br4 | 2.848 | 1 | 0.297 | 1.37 | 1.48 |
| Pb1–Br14 | 2.875 | 1 | 0.281 | 1.38 | 1.50 |
| Pb2–Br4 | 2.876 | 1 | 0.281 | 1.38 | 1.50 |
| Pb1–Br9 | 2.966 | 1 | 0.230 | 1.42 | 1.54 |
| Pb2–Br10 | 2.967 | 1 | 0.230 | 1.42 | 1.54 |
| Pb1–Br10 | 3.210 | 1 | 0.150 | 1.57 | 1.64 |
| Pb2–Br9 | 3.211 | 1 | 0.150 | 1.57 | 1.64 |
| Pb1–Br10 | 3.229 | 1 | 0.146 | 1.58 | 1.65 |
| Pb2–Br9 | 3.229 | 1 | 0.146 | 1.58 | 1.65 |
| Pb1–Br9 | 3.337 | 1 | 0.115 | 1.64 | 1.70 |
| Pb2–Br10 | 3.337 | 1 | 0.115 | 1.64 | 1.70 |

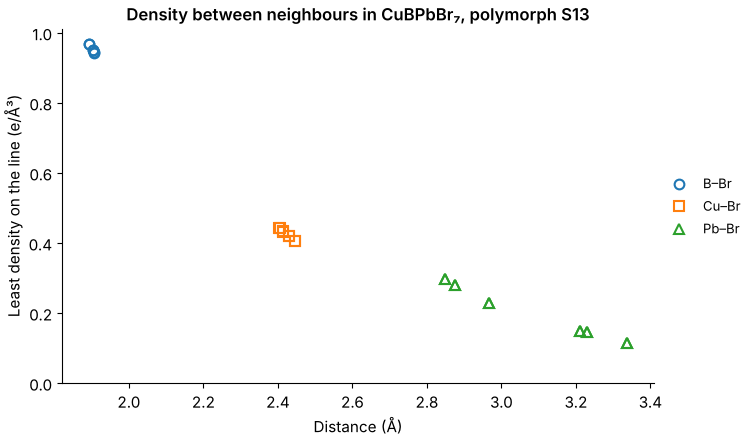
The least electron density on the straight line between each pair of neighbours, against their distance.

This is the density in e/Å³ along the densest contact of each pair of elements, against the share of the way from the first atom to the second.

| Share | B–Br, 1.89 Å | Cu–Br, 2.40 Å | Pb–Br, 2.85 Å |
| --- | --- | --- | --- |
| 0.15 | 3.55 | 23.3 | 21.7 |
| 0.20 | 1.37 | 8.63 | 9.04 |
| 0.25 | 1 | 3.12 | 3.6 |
| 0.30 | 0.969 | 1.28 | 1.52 |
| 0.35 | 0.984 | 0.669 | 0.737 |
| 0.40 | 1.01 | 0.473 | 0.429 |
| 0.45 | 1.07 | 0.447 | 0.315 |
| 0.50 | 1.16 | 0.505 | 0.3 |
| 0.55 | 1.3 | 0.628 | 0.355 |
| 0.60 | 1.49 | 0.822 | 0.478 |
| 0.65 | 1.87 | 1.1 | 0.689 |
| 0.70 | 2.93 | 1.5 | 1.01 |
| 0.75 | 6.69 | 2.41 | 1.51 |
| 0.80 | 20.1 | 6.22 | 2.9 |
| 0.85 | 60.3 | 25 | 11.2 |

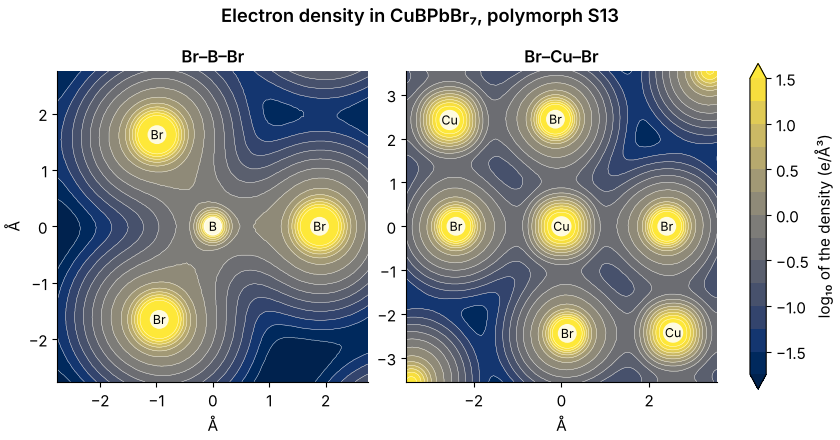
The density of all electrons in planes through Br–B–Br and Br–Cu–Br, with contours a quarter of a decade apart. Atoms within 0.35 Å of a plane are labelled.

The electron localisation function, ELF, is near 1 where electrons pair, 0.5 in a uniform gas, and near 0 between closed shells. It was found from the smooth valence orbitals, as the mean of the two spins', on a grid of 28×40×144 points, so it is only qualitative near a nucleus, and means nothing inside the cores. These are its values along the same lines.

| Share | B–Br | Cu–Br | Pb–Br |
| --- | --- | --- | --- |
| 0.25 | 0.72 | 0.29 | 0.21 |
| 0.30 | 0.84 | 0.17 | 0.35 |
| 0.35 | 0.88 | 0.11 | 0.39 |
| 0.40 | 0.89 | 0.14 | 0.29 |
| 0.45 | 0.89 | 0.33 | 0.22 |
| 0.50 | 0.87 | 0.59 | 0.32 |
| 0.55 | 0.85 | 0.77 | 0.54 |
| 0.60 | 0.82 | 0.85 | 0.73 |
| 0.65 | 0.78 | 0.87 | 0.83 |
| 0.70 | 0.71 | 0.86 | 0.85 |
| 0.75 | 0.61 | 0.82 | 0.85 |

| Pair | Mean ELF where the density is least |
| --- | --- |
| B–Br | 0.84 |
| Cu–Br | 0.28 |
| Pb–Br | 0.19 |

Only the outer shell of B counts in this ELF, which raises it beside that element even where a bond is ionic. A high value there doesn't show covalent bonding.

Its maxima above 0.6 that lie over 0.45 Å from every nucleus mark bonding pairs, lone pairs, or the closed outer shell of an anion or a cation. One this close to a heavy atom can lie inside its core. In a void with almost no density the function is unreliable. Those over 0.5 Å beyond the nearest atom's covalent radius aren't listed. This is the highest beside each site.

| Nearest site | ELF | Fractional position | Distance (Å) | Next nearest | Its distance (Å) |
| --- | --- | --- | --- | --- | --- |
| Br1 | 0.93 | 0.571 0.700 0.812 | 0.81 | B2 | 2.24 |
| Br2 | 0.93 | 0.571 0.225 0.688 | 0.85 | B2 | 2.31 |
| Br7 | 0.93 | 0.500 0.325 0.194 | 0.85 | B1 | 2.33 |
| Br6 | 0.93 | 0.357 0.725 0.257 | 0.86 | B1 | 2.31 |
| Br8 | 0.93 | 0.893 0.225 0.347 | 0.84 | B1 | 2.32 |
| Br3 | 0.93 | 0.214 0.800 0.660 | 0.89 | B2 | 2.30 |
| Br12 | 0.92 | 0.750 0.825 0.597 | 0.84 | Cu1 | 2.86 |
| Br13 | 0.92 | 0.357 0.200 0.410 | 0.86 | Cu2 | 2.86 |
| Br5 | 0.91 | 0.250 0.300 0.597 | 0.84 | Cu1 | 2.79 |
| Br11 | 0.91 | 0.857 0.700 0.410 | 0.83 | Cu1 | 2.86 |
| Br4 | 0.91 | 0.179 0.225 0.840 | 0.82 | Pb2 | 3.10 |
| Br14 | 0.91 | 0.929 0.775 0.174 | 0.88 | Br7 | 3.13 |
| Br10 | 0.89 | 0.964 0.775 0.944 | 0.82 | Pb2 | 3.18 |
| Br9 | 0.89 | 0.143 0.225 0.062 | 0.84 | Pb1 | 3.12 |
| B1 | 0.89 | 0.536 0.125 0.236 | 0.77 | Br7 | 1.13 |
| B2 | 0.89 | 0.393 0.850 0.722 | 0.77 | Br3 | 1.14 |

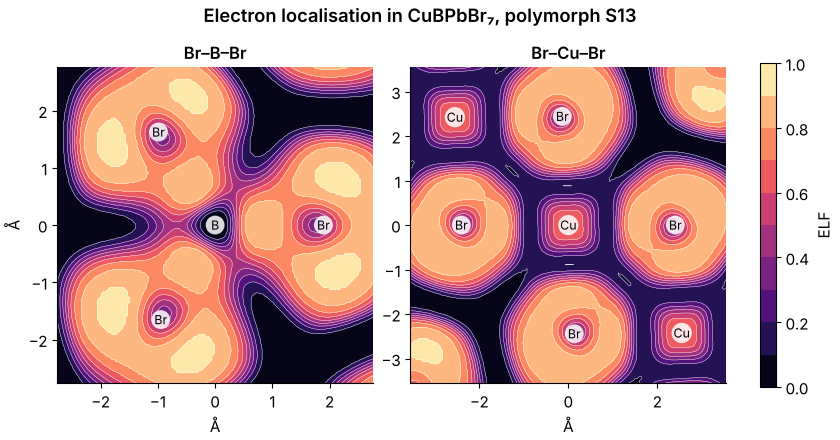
The electron localisation function of the valence electrons in planes through Br–B–Br and Br–Cu–Br. Atoms within 0.35 Å of a plane are labelled, and values inside their cores mean nothing. Any specks or ragged edges where the density is low are numerical noise.

VASP averages an electron's electrostatic energy in the smooth density over a small sphere round each nucleus. Between atoms of one element, a lower energy tends to bind the core electrons more tightly. It isn't a core level, which also feels exchange and correlation, and the true shape of the atom's own shells inside its sphere. So calculated core levels can split by more or less. These are VASP's values in eV, with the atoms in order of atomic number.

```
 average (electrostatic) potential at core
       1 -34.8075       2 -34.8089       3-102.1269       4-102.1779       5 -69.6960
       6 -69.6529       7 -69.7141       8 -68.9414       9 -69.6088      10 -69.6500
      11 -69.6942      12 -69.7116      13 -69.2856      14 -69.2849      15 -69.6039
      16 -69.6205      17 -69.6172      18 -68.9409      19 -60.6917      20 -60.6926
```

| Site | Energy at the core (eV) | Below the element's mean (eV) | Madelung potential of the Bader charges (V) | Of the nominal charges (V) |
| --- | --- | --- | --- | --- |
| Cu1 | -102.127 | -0.03 | -6.82 | -14.82 |
| Cu2 | -102.178 | +0.03 | -6.92 | -14.93 |
| B1 | -34.807 | 0.00 | -14.42 | -25.88 |
| B2 | -34.809 | 0.00 | -14.41 | -25.88 |
| Pb1 | -60.692 | 0.00 | -7.11 | -11.88 |
| Pb2 | -60.693 | 0.00 | -7.11 | -11.88 |
| Br1 | -69.696 | +0.19 | +6.92 | +11.79 |
| Br2 | -69.653 | +0.15 | +6.22 | +10.48 |
| Br3 | -69.714 | +0.21 | +6.19 | +10.43 |
| Br4 | -68.941 | -0.56 | +4.54 | +7.97 |
| Br5 | -69.609 | +0.11 | +3.92 | +9.79 |
| Br6 | -69.650 | +0.15 | +6.22 | +10.47 |
| Br7 | -69.694 | +0.19 | +6.92 | +11.78 |
| Br8 | -69.712 | +0.21 | +6.18 | +10.42 |
| Br9 | -69.286 | -0.22 | +6.52 | +11.05 |
| Br10 | -69.285 | -0.22 | +6.52 | +11.05 |
| Br11 | -69.604 | +0.10 | +3.92 | +9.78 |
| Br12 | -69.621 | +0.12 | +4.14 | +10.29 |
| Br13 | -69.617 | +0.12 | +4.13 | +10.26 |
| Br14 | -68.941 | -0.56 | +4.53 | +7.96 |

The Madelung potentials are Ewald sums over point charges at the other nuclei. A higher one binds electrons more tightly, but it leaves out the atom's own charge and the shapes of its neighbours, so it need not follow small shifts. Their energy, E = ½ Σ qV, is -3.00 eV per atom with the Bader charges and -10.15 with the nominal ones.

## Thermal conductivity of the lattice of polymorph S13

The phonons here are calculated in the learned interatomic potential that was used for the structure search.

Phonons carry heat in two ways. Each mode travels as a particle until it is scattered, which gives κ = Σ c·v·v·τ/V from its heat capacity c, group velocity v and lifetime τ. Where branches lie closer together than their widths, heat also passes between them like a wave. That second part, the coherence, comes from the terms of the Green–Kubo formula that join two different branches at one wave vector, each weighted by a Lorentzian of their difference in frequency with the sum of their widths. It is negligible in simple crystals, but its share grows with temperature, and it can dominate in large or soft cells. Both need the modes' widths, and so the cubic part of the energy.

### Polymorph S13

The structure (20 atoms in the primitive cell) is at rest in the potential, and its harmonic constants come from a supercell of 1440 atoms.

#### How anharmonic it is

Six supercells were drawn at each temperature from the harmonic phonons' own distribution of displacements, with zero-point motion and without modes under 0.3 THz. The measure is the rms of the force that the harmonic constants miss, over the rms of the whole force. The test's supercell is smaller than the phonons', and has harmonic constants of its own. Perturbation theory is taken here to be rough where that passes 0.4.

| T (K) | All atoms | B | Cu | Br | Pb |
| --- | --- | --- | --- | --- | --- |
| 100 | 0.236 | 0.202 | 0.187 | 0.270 | 0.216 |
| 300 | 0.491 | 0.385 | 0.298 | 0.556 | 0.387 |
| 600 | 0.618 | 0.465 | 0.454 | 0.678 | 0.514 |

#### Third-order force constants

Each atom of the primitive cell was moved by ±0.03 Å along each axis, together with each atom within 6.79 Å of it, in a supercell of 180 atoms. That took 30,744 supercells. From the force F on a third atom, Φ = −[F(+,+) − F(+,−) − F(−,+) + F(−,−)]/(4h²), where h is the step. The constants were kept for the 18,114 ordered sets of three atoms, the first in the primitive cell, that all lie within that range of one another. They should not depend on the order of the three, and averaging over the orders changed them by 0.50%. They should also sum to zero over any one atom, since moving the whole crystal costs nothing. The cut-off breaks that rule slightly, and restoring it changed them by 0.50%.

#### Widths

A mode decays into two others, or merges with one, at a rate given by the golden rule, and its width is that rate over 2π. The sum runs over a mesh of 420 wave vectors, of which 212 are distinct, with tetrahedra for the conservation of energy. Natural isotopes add a width that doesn't depend on temperature. Widths here are full widths in THz, and a lifetime is τ = 1/(2π × width). These are the optical modes at Γ. The rule fails for a mode that is wider than its frequency, and overstates the isotopes' width in a flat branch. No separate long-range electric term is added to the phonons, so the splitting of longitudinal from transverse optical modes is missing at Γ and rough near it.

| Mode | THz | Width at 100 K | 300 K | 600 K | From isotopes | Lifetime at 300 K (ps) |
| --- | --- | --- | --- | --- | --- | --- |
| 4 | 0.28 | 0.0096 | 0.0292 | 0.0584 | 0.0000 | 5.46 |
| 5 | 0.35 | 0.0138 | 0.0420 | 0.0840 | 0.0000 | 3.79 |
| 6 | 0.35 | 0.0128 | 0.0393 | 0.0787 | 0.0000 | 4.05 |
| 7 | 0.47 | 0.0165 | 0.0505 | 0.1011 | 0.0000 | 3.15 |
| 8 | 0.49 | 0.0195 | 0.0596 | 0.1194 | 0.0000 | 2.67 |
| 9 | 0.52 | 0.0201 | 0.0615 | 0.1232 | 0.0000 | 2.59 |
| 10 | 0.72 | 0.0304 | 0.0932 | 0.1869 | 0.0001 | 1.71 |
| 11 | 0.78 | 0.0298 | 0.0912 | 0.1827 | 0.0001 | 1.74 |
| 12 | 0.87 | 0.0282 | 0.0863 | 0.1729 | 0.0002 | 1.84 |
| 13 | 0.91 | 0.0285 | 0.0886 | 0.1778 | 0.0001 | 1.79 |
| 14 | 0.96 | 0.0582 | 0.1766 | 0.3537 | 0.0003 | 0.900 |
| 15 | 0.98 | 0.0543 | 0.1654 | 0.3313 | 0.0003 | 0.960 |
| 16 | 1.07 | 0.0301 | 0.0917 | 0.1838 | 0.0002 | 1.73 |
| 17 | 1.22 | 0.0374 | 0.1131 | 0.2265 | 0.0002 | 1.40 |
| 18 | 1.30 | 0.0324 | 0.0995 | 0.1994 | 0.0001 | 1.60 |
| 19 | 1.47 | 0.0442 | 0.1335 | 0.2672 | 0.0001 | 1.19 |
| 20 | 1.56 | 0.0742 | 0.2214 | 0.4425 | 0.0015 | 0.714 |
| 21 | 1.60 | 0.0898 | 0.2674 | 0.5344 | 0.0022 | 0.590 |
| 22 | 1.77 | 0.0322 | 0.1014 | 0.2038 | 0.0006 | 1.56 |
| 23 | 1.81 | 0.0668 | 0.2106 | 0.4233 | 0.0002 | 0.755 |
| 24 | 1.92 | 0.0361 | 0.1140 | 0.2292 | 0.0010 | 1.38 |
| 25 | 1.95 | 0.0698 | 0.2123 | 0.4252 | 0.0009 | 0.746 |
| 26 | 2.04 | 0.0637 | 0.1963 | 0.3938 | 0.0005 | 0.809 |
| 27 | 2.08 | 0.0709 | 0.2156 | 0.4319 | 0.0002 | 0.737 |
| 28 | 2.24 | 0.0493 | 0.1489 | 0.2980 | 0.0002 | 1.07 |
| 29 | 2.34 | 0.0624 | 0.1896 | 0.3800 | 0.0009 | 0.835 |
| 30 | 2.57 | 0.0938 | 0.2822 | 0.5647 | 0.0007 | 0.563 |
| 31 | 2.58 | 0.1344 | 0.4274 | 0.8598 | 0.0002 | 0.372 |
| 32 | 2.87 | 0.0701 | 0.2096 | 0.4192 | 0.0013 | 0.755 |
| 33 | 3.17 | 0.0164 | 0.0535 | 0.1082 | 0.0009 | 2.93 |
| 34 | 3.20 | 0.1128 | 0.3454 | 0.6923 | 0.0035 | 0.456 |
| 35 | 3.34 | 0.0669 | 0.1989 | 0.3977 | 0.0009 | 0.796 |
| 36 | 3.37 | 0.1210 | 0.3734 | 0.7491 | 0.0020 | 0.424 |
| 37 | 3.39 | 0.1157 | 0.3576 | 0.7174 | 0.0016 | 0.443 |
| 38 | 3.62 | 0.1149 | 0.3312 | 0.6599 | 0.0000 | 0.480 |
| 39 | 3.71 | 0.0170 | 0.0521 | 0.1047 | 0.0007 | 3.01 |
| 40 | 3.74 | 0.1057 | 0.3088 | 0.6163 | 0.0017 | 0.513 |
| 41 | 4.55 | 0.0030 | 0.0085 | 0.0169 | 0.0307 | 4.06 |
| 42 | 4.55 | 0.0031 | 0.0088 | 0.0175 | 0.0327 | 3.84 |
| 43 | 4.61 | 0.0043 | 0.0121 | 0.0240 | 0.0167 | 5.54 |
| 44 | 4.62 | 0.0043 | 0.0121 | 0.0240 | 0.0160 | 5.67 |
| 45 | 4.89 | 0.0871 | 0.2432 | 0.4829 | 0.0022 | 0.649 |
| 46 | 4.91 | 0.0770 | 0.2158 | 0.4286 | 0.0026 | 0.729 |
| 47 | 5.29 | 0.0425 | 0.1194 | 0.2373 | 0.0067 | 1.26 |
| 48 | 5.44 | 0.0340 | 0.0948 | 0.1883 | 0.0059 | 1.58 |
| 49 | 6.77 | 0.0257 | 0.0729 | 0.1450 | 0.0000 | 2.18 |
| 50 | 7.05 | 0.0325 | 0.0906 | 0.1798 | 0.0000 | 1.76 |
| 51 | 7.58 | 0.0157 | 0.0426 | 0.0843 | 0.0686 | 1.43 |
| 52 | 7.88 | 0.0286 | 0.0773 | 0.1529 | 0.0055 | 1.92 |
| 53 | 8.42 | 0.0002 | 0.0006 | 0.0013 | 0.4931 | 0.322 |
| 54 | 8.43 | 0.0003 | 0.0007 | 0.0014 | the rule fails | none |
| 55 | 11.14 | 0.0001 | 0.0001 | 0.0003 | the rule fails | none |
| 56 | 11.14 | 0.0001 | 0.0002 | 0.0003 | the rule fails | none |
| 57 | 24.23 | 0.0248 | 0.0842 | 0.1723 | the rule fails | none |
| 58 | 24.46 | 0.0222 | 0.0737 | 0.1504 | 0.3991 | 0.337 |
| 59 | 25.01 | 0.0615 | 0.1647 | 0.3221 | 0.9300 | 0.145 |
| 60 | 25.31 | 0.0385 | 0.1018 | 0.1986 | 0.4831 | 0.272 |

Over the whole mesh at 300 K, with the branches numbered by frequency and the means weighted by heat capacity:

| Branch | Mean THz | Heat capacity (kJ/(m³ K)) | Mean speed (km/s) | Mean width (THz) | Particle conductivity (mW/(m K)) |
| --- | --- | --- | --- | --- | --- |
| 1 | 0.49 | 22.9 | 0.556 | 0.0724 | 9.7 |
| 2 | 0.59 | 22.9 | 0.524 | 0.0769 | 10.1 |
| 3 | 0.67 | 22.9 | 0.537 | 0.0780 | 9.4 |
| 4 | 0.72 | 22.9 | 0.491 | 0.0830 | 7.2 |
| 5 | 0.77 | 22.9 | 0.496 | 0.0850 | 7.0 |
| 6 | 0.82 | 22.9 | 0.456 | 0.0891 | 5.5 |
| 7 | 0.86 | 22.9 | 0.474 | 0.0844 | 5.1 |
| 8 | 0.91 | 22.9 | 0.453 | 0.0867 | 7.0 |
| 9 | 0.98 | 22.9 | 0.528 | 0.0909 | 6.0 |
| 10 | 1.03 | 22.9 | 0.464 | 0.0985 | 3.6 |
| 11 | 1.08 | 22.9 | 0.497 | 0.1023 | 4.1 |
| 12 | 1.13 | 22.9 | 0.393 | 0.1087 | 2.5 |
| 13 | 1.18 | 22.9 | 0.440 | 0.1150 | 2.8 |
| 14 | 1.25 | 22.9 | 0.547 | 0.1167 | 5.8 |
| 15 | 1.30 | 22.8 | 0.562 | 0.1263 | 7.2 |
| 16 | 1.38 | 22.8 | 0.540 | 0.1342 | 12.3 |
| 17 | 1.45 | 22.8 | 0.437 | 0.1428 | 5.3 |
| 18 | 1.52 | 22.8 | 0.372 | 0.1536 | 3.7 |
| 19 | 1.59 | 22.8 | 0.329 | 0.1775 | 1.8 |
| 20 | 1.65 | 22.8 | 0.312 | 0.2056 | 1.2 |
| 21 | 1.70 | 22.8 | 0.316 | 0.1961 | 1.1 |
| 22 | 1.77 | 22.8 | 0.297 | 0.1653 | 1.9 |
| 23 | 1.84 | 22.8 | 0.349 | 0.1650 | 2.8 |
| 24 | 1.89 | 22.8 | 0.286 | 0.1753 | 0.9 |
| 25 | 1.94 | 22.7 | 0.366 | 0.1835 | 2.5 |
| 26 | 2.06 | 22.7 | 0.830 | 0.1572 | 20.1 |
| 27 | 2.21 | 22.7 | 0.637 | 0.1747 | 12.8 |
| 28 | 2.29 | 22.7 | 0.542 | 0.1733 | 5.6 |
| 29 | 2.44 | 22.6 | 0.879 | 0.1584 | 18.2 |
| 30 | 2.62 | 22.6 | 0.702 | 0.1938 | 13.1 |
| 31 | 2.72 | 22.6 | 0.494 | 0.2155 | 5.7 |
| 32 | 2.88 | 22.5 | 1.115 | 0.1839 | 28.9 |
| 33 | 3.05 | 22.5 | 0.809 | 0.2421 | 11.0 |
| 34 | 3.23 | 22.4 | 0.718 | 0.2377 | 7.1 |
| 35 | 3.35 | 22.4 | 0.626 | 0.2389 | 4.5 |
| 36 | 3.51 | 22.3 | 0.794 | 0.1661 | 10.1 |
| 37 | 3.75 | 22.3 | 0.594 | 0.1464 | 6.0 |
| 38 | 3.92 | 22.2 | 0.783 | 0.1744 | 9.3 |
| 39 | 4.11 | 22.1 | 0.561 | 0.2347 | 4.9 |
| 40 | 4.25 | 22.1 | 0.553 | 0.2268 | 3.5 |
| 41 | 4.47 | 22.0 | 0.157 | 0.1378 | 0.3 |
| 42 | 4.51 | 22.0 | 0.089 | 0.0839 | 0.2 |
| 43 | 4.56 | 21.9 | 0.080 | 0.0573 | 0.2 |
| 44 | 4.58 | 21.9 | 0.102 | 0.0698 | 0.2 |
| 45 | 4.66 | 21.9 | 0.162 | 0.1094 | 0.5 |
| 46 | 4.73 | 21.9 | 0.296 | 0.1603 | 1.0 |
| 47 | 5.14 | 21.7 | 0.394 | 0.1457 | 1.5 |
| 48 | 5.29 | 21.6 | 0.504 | 0.1322 | 2.6 |
| 49 | 6.82 | 20.8 | 0.108 | 0.1461 | 0.1 |
| 50 | 7.14 | 20.6 | 0.249 | 0.1161 | 1.0 |
| 51 | 7.53 | 20.4 | 0.223 | 0.1030 | 0.7 |
| 52 | 7.72 | 20.2 | 0.350 | 0.0943 | 1.9 |
| 53 | 8.42 | 19.8 | 0.019 | 0.3868 | 0.0 |
| 54 | 8.42 | 19.8 | 0.019 | the rule fails | 0.0 |
| 55 | 11.20 | 17.7 | 0.097 | the rule fails | 0.0 |
| 56 | 11.20 | 17.7 | 0.097 | the rule fails | 0.0 |
| 57 | 24.24 | 7.4 | 0.267 | the rule fails | 0.0 |
| 58 | 24.27 | 7.4 | 0.346 | 3.3721 | 0.1 |
| 59 | 24.90 | 7.0 | 0.789 | 1.2301 | 0.2 |
| 60 | 24.93 | 7.0 | 0.815 | 1.2097 | 0.3 |

The heat capacity comes to 1.27 MJ/(m³ K), and the last column to 0.298 W/(m K). The mean mode moves at 0.45 km/s and has a width of 0.27 THz, against a mean spacing between branches of 25.48/60 = 0.42 THz. Weighted by the particle conductivity, the median speed is 1.43 km/s, the median lifetime 2.0 ps and the median mean free path 3.2 nm.

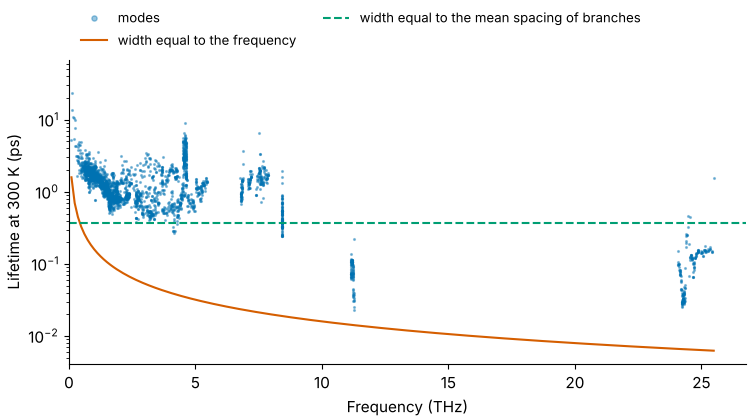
The lifetimes at 300 K of 2,500 modes of S13, picked at random from the mesh's distinct wave vectors. Modes below the dashed line overlap their neighbours, as do some above it where branches crowd. Below the solid line a mode would hardly oscillate, and none of those drawn lies there. The short lifetimes in flat branches from 8.4 THz up are probably artefacts of the rule for isotopes, which fails there.

#### The conductivity

Conductivities are in W/(m K). x, y and z are the Cartesian axes in which the conventional cell's unit vectors are a = (1.000, 0.000, 0.000), b = (−0.118, 0.993, 0.000), c = (−0.080, −0.063, 0.995).

| T (K) | xx | yy | zz | yz | xz | xy | Mean as particles | Mean between branches | Mean in total | Width ÷ frequency, capped at 100%, mean by heat capacity |
| --- | --- | --- | --- | --- | --- | --- | --- | --- | --- | --- |
| 50 | 1.557 | 2.456 | 0.216 | 0.018 | 0.003 | 0.922 | 1.321 | 0.089 | 1.410 | 1.4% |
| 100 | 0.993 | 1.681 | 0.158 | 0.006 | 0.007 | 0.669 | 0.820 | 0.124 | 0.944 | 2.6% |
| 150 | 0.736 | 1.256 | 0.145 | 0.003 | 0.008 | 0.496 | 0.574 | 0.138 | 0.712 | 3.7% |
| 200 | 0.597 | 1.018 | 0.141 | 0.001 | 0.008 | 0.396 | 0.439 | 0.146 | 0.585 | 4.7% |
| 300 | 0.452 | 0.766 | 0.141 | −0.001 | 0.009 | 0.288 | 0.298 | 0.155 | 0.453 | 6.8% |
| 400 | 0.378 | 0.635 | 0.145 | −0.002 | 0.010 | 0.231 | 0.225 | 0.161 | 0.386 | 8.9% |
| 500 | 0.334 | 0.555 | 0.150 | −0.003 | 0.010 | 0.196 | 0.181 | 0.165 | 0.346 | 10.9% |
| 600 | 0.304 | 0.502 | 0.154 | −0.003 | 0.010 | 0.172 | 0.152 | 0.168 | 0.320 | 13.0% |
| 750 | 0.274 | 0.448 | 0.161 | −0.003 | 0.011 | 0.147 | 0.122 | 0.173 | 0.295 | 16.1% |
| 900 | 0.255 | 0.412 | 0.168 | −0.004 | 0.011 | 0.131 | 0.102 | 0.176 | 0.278 | 19.3% |

At 300 K the principal values are 0.141, 0.282 and 0.936, and the terms between branches give 34% of the mean. From 300 to 600 K the mean goes as T to the power −0.50, where particles with a classical heat capacity would give −1. The value at 50 K hangs on few modes, and is the least sure.

With the heat capacity C, the mean conductivity gives the diffusivity κ/C, which sets how fast a change of temperature spreads, and the effusivity √(κC), which sets how much heat a surface takes up.

| T (K) | κ (W/(m K)) | C (MJ/(m³ K)) | Diffusivity (mm²/s) | Effusivity (W √s/(m² K)) |
| --- | --- | --- | --- | --- |
| 100 | 0.944 | 1.02 | 0.927 | 980 |
| 300 | 0.453 | 1.27 | 0.357 | 760 |
| 600 | 0.320 | 1.34 | 0.239 | 650 |

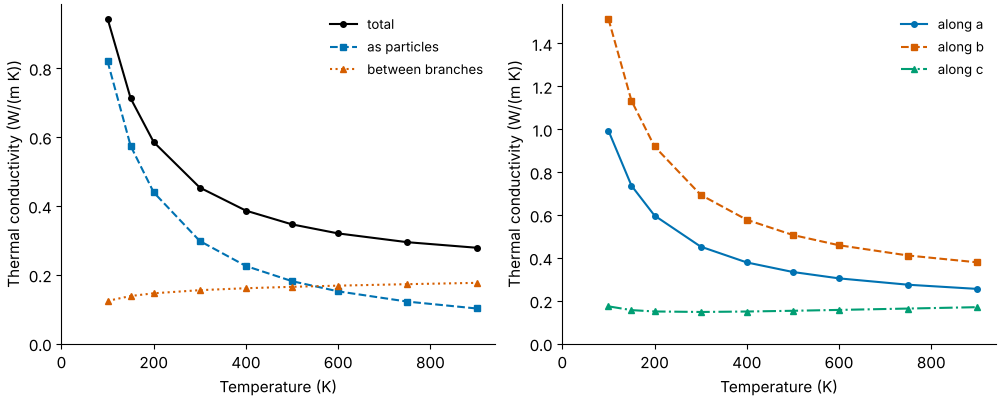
The lattice's thermal conductivity of S13, from the first run (on a mesh, with Lorentzian lines), as the mean over directions with its two parts (left), and in total along the conventional cell's axes (right).

#### Which phonons carry it

| Frequency (THz) | Particle conductivity at 300 K (mW/(m K)) |
| --- | --- |
| 0.00 to 1.27 | 98.7 |
| 1.27 to 2.55 | 86.4 |
| 2.55 to 3.82 | 84.4 |
| 3.82 to 5.10 | 20.4 |
| 5.10 to 6.37 | 3.7 |
| 6.37 to 7.65 | 2.3 |
| 7.65 to 8.92 | 1.5 |
| 8.92 to 10.20 | 0.0 |
| 10.20 to 11.47 | 0.0 |
| 11.47 to 12.74 | 0.0 |
| 12.74 to 14.02 | 0.0 |
| 14.02 to 15.29 | 0.0 |
| 15.29 to 16.57 | 0.0 |
| 16.57 to 17.84 | 0.0 |
| 17.84 to 19.12 | 0.0 |
| 19.12 to 20.39 | 0.0 |
| 20.39 to 21.67 | 0.0 |
| 21.67 to 22.94 | 0.0 |
| 22.94 to 24.22 | 0.0 |
| 24.22 to 25.49 | 0.6 |

| Mean free path up to (nm) | Share of the particle conductivity |
| --- | --- |
| 0.24 | 1.1% |
| 0.48 | 5.3% |
| 0.96 | 16.8% |
| 1.9 | 32.5% |
| 3.9 | 58.2% |
| 7.7 | 86.7% |
| 15 | 98.3% |

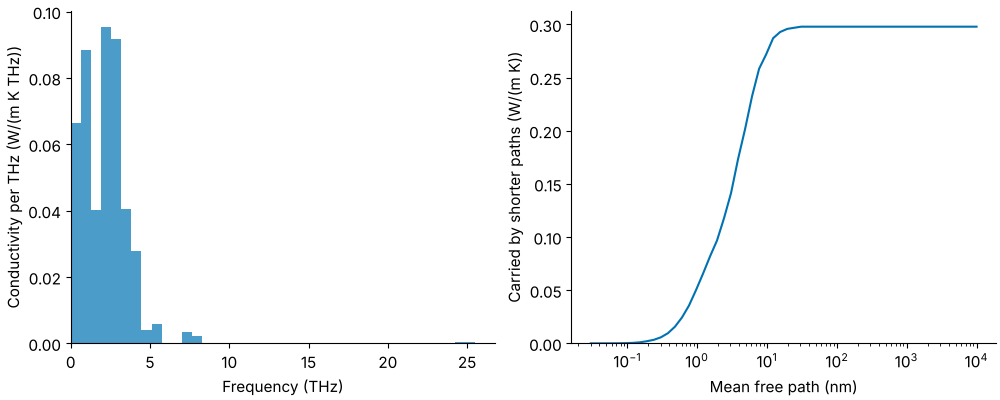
Which phonons of S13 carry the particle part of the conductivity at 300 K, by frequency (left) and accumulated over mean free path (right). Half of it comes from under 2.2 THz, and half from paths shorter than 3.2 nm.

Walls a distance L apart add a rate of about v/L to each mode. This is the mean conductivity with them, taking the terms between branches as unchanged, beside that of an isotopically pure crystal.

| T (K) | Large crystal | L = 10 nm | L = 30 nm | L = 100 nm | L = 1,000 nm | No isotopes |
| --- | --- | --- | --- | --- | --- | --- |
| 100 | 0.944 | 0.551 | 0.727 | 0.855 | 0.933 | unbounded in this theory |
| 300 | 0.453 | 0.377 | 0.419 | 0.441 | 0.452 | unbounded in this theory |
| 600 | 0.320 | 0.296 | 0.311 | 0.317 | 0.320 | unbounded in this theory |

#### Convergence

At 300 K, as means over directions in W/(m K):

| Run | Wave vectors | Range of the constants (Å) | As particles | Between branches | Total |
| --- | --- | --- | --- | --- | --- |
| Main | 420 | 6.79 | 0.298 | 0.155 | 0.453 |
| Coarser mesh | 140 | 6.79 | 0.292 | 0.157 | 0.449 |
| Coarser mesh and shorter range | 140 | 5.56 | 0.292 | 0.156 | 0.448 |

The runs' differences give an error bar on the mean at 300 K. Where the finer mesh gives more, what a mesh misses is taken to go as its spacing.

| Source | Arithmetic | Change (W/(m K)) |
| --- | --- | --- |
| Mesh, carried on to an endless one | (0.453 − 0.449)/(∛(420/140) − 1) | 0.009 |
| Range of the constants | 0.448 − 0.449 | −0.001 |

The root of the sum of their squares is 0.009 W/(m K).

A finite mesh misses the longest sound waves, and relaxation times treat collisions that keep the crystal momentum as if they resisted the flow. Both tend to make the value too low, and leaving out four-phonon scattering and defects makes it too high.

### The polymorph's values

At 300 K the mean is 0.453 ± 0.009 W/(m K). That bar is the mean's alone, and covers the mesh and the range of the third-order constants, but those constants weren't tested against DFT for S13. It doesn't cover the harmonic supercell's size, four-phonon scattering, the shift of frequencies with temperature or defects, which may matter more.

At 300 K S13 conducts 0.452, 0.694 and 0.147 W/(m K) along its conventional axes a, b and c. Half of its particle part comes from mean free paths under 3.2 nm, and grains of 30 nm would bring the mean down to 0.419 W/(m K).

The formula for the coherence counts beating within one layer, chain or molecular unit as flow, even where no force joins that unit to the next. So it can overstate the conductivity across weak bonds, and with it the mean, which the bar doesn't cover. The potential has no spins, so magnetic order, its heat capacity and its coupling to the lattice are left out. In S13 49% of the rms force at 300 K isn't harmonic, so its values at that temperature and above are rough. No separate long-range electric term is added to the phonons, so the splitting of longitudinal from transverse optical modes is missing at Γ and rough near it. The values are for a perfect crystal, and assume that the phase survives at each temperature.



Further known sources of error: the mesh of k-points or wave vectors; the Lorentzian lines, which overstate the terms between branches.

## Inelastic neutron scattering of polymorph S13

The phonons here are calculated in the learned interatomic potential that was used for the structure search.

A neutron that creates a phonon loses that phonon's energy, so the scattering at each momentum transfer Q maps the spectrum. For one mode of angular frequency ω and eigenvector e, the strength is |Σ b·exp(−Q·U·Q/2)·(Q·e)/√m|²·(n + 1)·ħ/(2ω). Σ runs over the primitive cell's N atoms, b is the natural element's coherent scattering length in pymatgen's table, U the atom's mean square displacement, m its mass and n the mode's occupation. The dynamical matrix is taken at Q with the atoms' positions in its phases, so e already holds the phase factor through which the atoms interfere. S(Q, E) is the sum of the strengths in an energy bin, averaged over the directions of Q, and divided by N and by the bin's width. Modes under 0.1 THz are left out.

### Polymorph S13

The phonons are the learned potential's, from a supercell of 1440 atoms. In each of 40 shells of Q, 0.25 1/Å thick, 100 vectors were drawn at random. The table gives S(Q, E) in thousandths of fm² per meV and atom, averaged over ranges of Q in 1/Å. Empty rows are skipped. Below the optical modes the scattering comes from few of the vectors, and is the least sure. Warming fills the low modes, but its thermal factor also weakens every one-phonon line, so the warm spectrum can lie under the cold one at high energies.

| Energy (meV) | 20 K, Q 0 to 2 | 20 K, Q 2 to 4 | 20 K, Q 4 to 6 | 20 K, Q 6 to 8 | 20 K, Q 8 to 10 | 300 K, Q 2 to 10 |
| --- | --- | --- | --- | --- | --- | --- |
| 0.0 to 2.6 | 21.5 | 154.9 | 351.4 | 668.4 | 907.0 | 966.6 |
| 2.6 to 5.2 | 29.8 | 252.3 | 586.0 | 996.2 | 1372.7 | 834.2 |
| 5.2 to 7.8 | 16.2 | 116.1 | 291.2 | 485.4 | 698.3 | 346.3 |
| 7.8 to 10.4 | 5.9 | 44.4 | 105.9 | 190.1 | 287.0 | 115.5 |
| 10.4 to 13.0 | 3.3 | 28.7 | 68.8 | 114.2 | 171.8 | 64.6 |
| 13.0 to 15.7 | 2.3 | 20.2 | 51.6 | 93.9 | 147.0 | 50.7 |
| 15.7 to 18.3 | 1.9 | 12.9 | 34.3 | 58.2 | 81.2 | 24.8 |
| 18.3 to 20.9 | 2.9 | 21.7 | 53.3 | 99.5 | 134.5 | 22.6 |
| 20.9 to 23.5 | 0.9 | 5.5 | 15.0 | 26.9 | 35.7 | 12.2 |
| 26.1 to 28.7 | 0.8 | 2.8 | 8.9 | 17.4 | 21.1 | 6.2 |
| 28.7 to 31.3 | 1.4 | 4.7 | 14.5 | 30.3 | 36.9 | 10.8 |
| 31.3 to 33.9 | 1.0 | 3.1 | 10.1 | 19.7 | 27.3 | 6.8 |
| 33.9 to 36.5 | 0.8 | 3.9 | 9.4 | 16.6 | 24.7 | 2.5 |
| 44.4 to 47.0 | 1.7 | 13.2 | 31.6 | 51.7 | 65.2 | 10.1 |
| 99.2 to 101.8 | 1.0 | 6.9 | 16.8 | 28.3 | 40.0 | 4.6 |
| 101.8 to 104.4 | 0.7 | 3.1 | 9.7 | 14.1 | 22.2 | 2.5 |
| 104.4 to 107.0 | 0.2 | 1.1 | 2.1 | 4.3 | 7.2 | 0.7 |

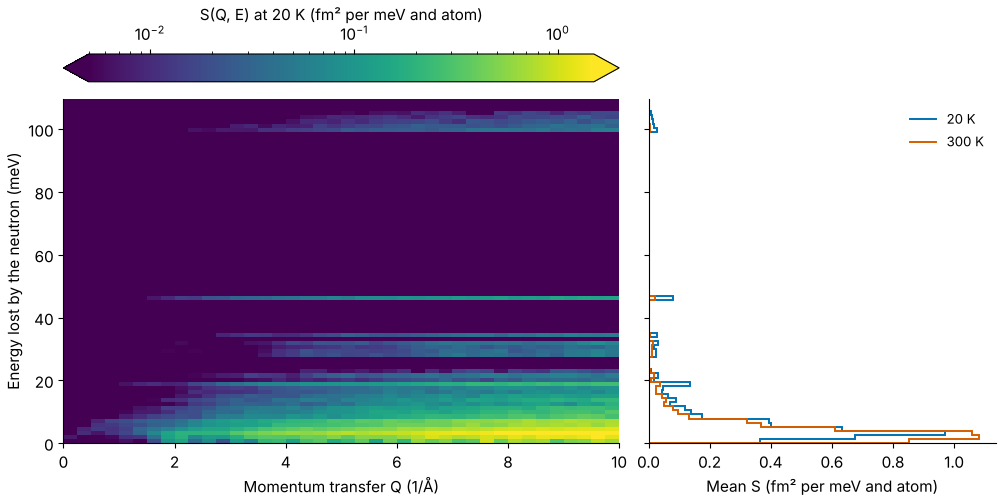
The coherent one-phonon scattering by a powder of S13 at 20 K (left, on a logarithmic scale), and its mean over Q from 2 to 10 1/Å at two temperatures (right). The speckle comes from sampling 100 vectors in each shell of Q.

These are the peaks of the mean spectrum at 20 K. A peak is a bin, 1.30 meV wide, that stands over three combined standard errors above the dip between it and any higher one. The search starts after the first bin that lies wholly above 0.1 THz, and at most the ten highest are listed.

| Energy (meV) | THz | S (fm² per meV and atom) | Standard error of S over ten batches of directions |
| --- | --- | --- | --- |
| 3.3 | 0.79 | 0.9701 | ±0.0184 |
| 13.7 | 3.31 | 0.0912 | ±0.0029 |
| 18.9 | 4.57 | 0.1359 | ±0.0024 |
| 21.5 | 5.21 | 0.0320 | ±0.0011 |
| 28.0 | 6.78 | 0.0251 | ±0.0006 |
| 32.0 | 7.73 | 0.0301 | ±0.0010 |
| 34.6 | 8.36 | 0.0274 | ±0.0005 |
| 46.3 | 11.20 | 0.0808 | ±0.0016 |
| 99.8 | 24.13 | 0.0266 | ±0.0007 |

### Limits

As a test, six supercells were drawn from the harmonic phonons' own distribution of displacements, with zero-point motion. This is the rms force that the harmonic constants miss in them, as a share of the whole, at the first of 100, 300 and 600 K where it passes 40%. The test's supercell is smaller than the phonons', and has harmonic constants of its own. A large share need not shift an element's mean frequency much.

| T (K) | All atoms of S13 | B | Cu | Br | Pb |
| --- | --- | --- | --- | --- | --- |
| 300 | 49% | 38% | 30% | 56% | 39% |

The bars cover the sampling alone. Incoherent scattering, absorption, scattering by several phonons and the modes' widths are left out, as is which Q and E an instrument can reach. In S13 49% of the rms force at 300 K isn't harmonic, so its values at that temperature and above are rough. No separate long-range electric term is added to the phonons, so the splitting of longitudinal from transverse optical modes is missing at Γ and rough near it. Neutrons are strongly absorbed by natural B, and that absorption is left out. The potential has no spins, and magnetic scattering is left out.

## Powder patterns and thermal motion of polymorph S13

DFT here is VASP in r²SCAN+rVV10.

The phonons here are calculated in the learned interatomic potential that was used for the structure search.

A powder pattern is how a laboratory would recognise the phase. The lines' places follow from the cell by Bragg's law, λ = 2d sin θ, and their strengths from the structure factor F = Σ f·exp(−2π² g·U·g)·exp(2πi g·r), summed over the atoms. Here g is the reciprocal vector of length 1/d, r an atom's place, U its tensor of mean square displacements, and f its scattering strength. For X-rays f starts at the atomic number and falls with sin θ/λ, and for neutrons it's a fixed length, which doesn't grow with the atomic number. Both come from standard tables for neutral, natural atoms. The wavelength is set to λ = 1.5406 Å (copper Kα₁) throughout.

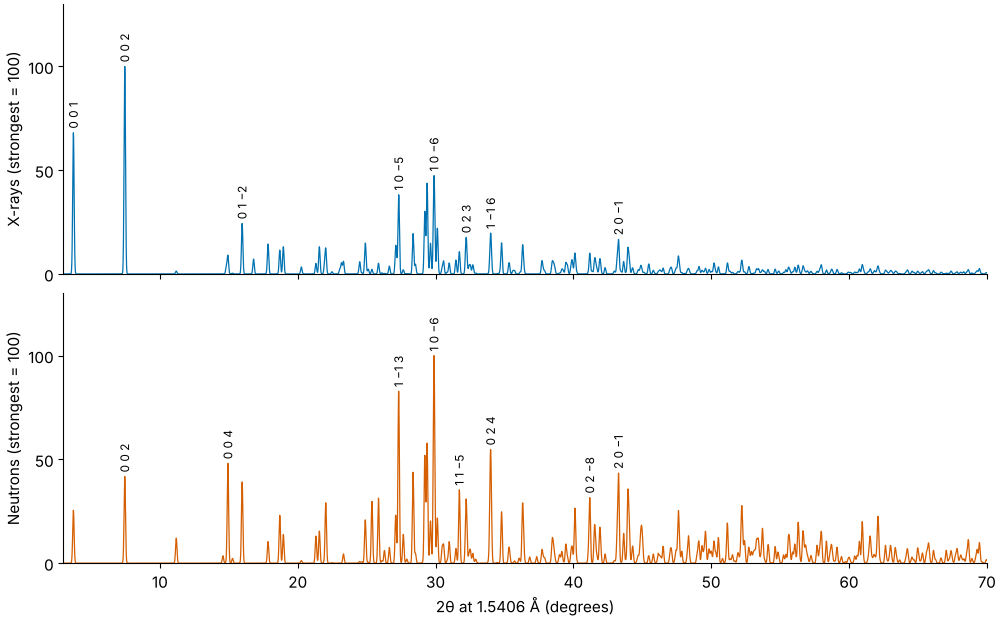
The calculated powder pattern of S13, for X-rays (top) and neutrons (bottom). Lines are given a full width of 0.12°, and some strong peaks are labelled, in the conventional cell of S13, by the reflection that adds the most at their top.

### Polymorph S13

DFT's static cell, in P1, has a = 4.203, b = 6.122 and c = 23.819 Å, with α = 93.1°, β = 94.2° and γ = 96.3°. No thermal expansion could be calculated for it, so that cell is used, and a warm sample's lines would shift.

#### Thermal motion

An atom of mass m has U = Σ E·e·e*/(m·ω²), averaged over the mesh's wave vectors and summed over the branches, where E is a mode's energy with its zero-point part and e the atom's part of its eigenvector. These come from the learned potential's harmonic phonons, on a mesh of 20×14×4. A finite mesh misses a little of the longest waves' motion. At 300 K the distinct sites have the following, in Å², with B = 8π²U for the mean.

| Element and Wyckoff letter | x | y | z | Least U | Middle | Greatest | Mean U | B |
| --- | --- | --- | --- | --- | --- | --- | --- | --- |
| B a | 0.5877 | 0.0864 | 0.2655 | 0.0393 | 0.0423 | 0.0446 | 0.0421 | 3.32 |
| B a | 0.5182 | 0.9239 | 0.7417 | 0.0394 | 0.0424 | 0.0445 | 0.0421 | 3.32 |
| Cu a | 0.0530 | 0.0081 | 0.5039 | 0.0137 | 0.0274 | 0.0474 | 0.0295 | 2.33 |
| Cu a | 0.5530 | 0.5082 | 0.5039 | 0.0141 | 0.0287 | 0.0442 | 0.0290 | 2.29 |
| Br a | 0.6639 | 0.8228 | 0.8121 | 0.0382 | 0.0550 | 0.1051 | 0.0661 | 5.22 |
| Br a | 0.6548 | 0.2110 | 0.7208 | 0.0363 | 0.0744 | 0.1065 | 0.0724 | 5.72 |
| Br a | 0.2320 | 0.7288 | 0.6913 | 0.0415 | 0.0595 | 0.0832 | 0.0614 | 4.85 |
| Br a | 0.2127 | 0.3391 | 0.8608 | 0.0348 | 0.0417 | 0.0690 | 0.0485 | 3.83 |
| Br a | 0.1728 | 0.3361 | 0.5659 | 0.0163 | 0.0276 | 0.0434 | 0.0291 | 2.30 |
| Br a | 0.4506 | 0.7993 | 0.2864 | 0.0363 | 0.0744 | 0.1064 | 0.0724 | 5.71 |
| Br a | 0.4430 | 0.1873 | 0.1949 | 0.0382 | 0.0550 | 0.1051 | 0.0661 | 5.22 |
| Br a | 0.8733 | 0.2815 | 0.3159 | 0.0415 | 0.0594 | 0.0831 | 0.0614 | 4.84 |
| Br a | 0.2786 | 0.2768 | 0.0409 | 0.0265 | 0.0404 | 0.0515 | 0.0395 | 3.12 |
| Br a | 0.8300 | 0.7331 | 0.9662 | 0.0265 | 0.0404 | 0.0515 | 0.0395 | 3.12 |
| Br a | 0.9327 | 0.6800 | 0.4418 | 0.0163 | 0.0276 | 0.0434 | 0.0291 | 2.30 |
| Br a | 0.6691 | 0.8382 | 0.5645 | 0.0165 | 0.0274 | 0.0380 | 0.0273 | 2.16 |
| Br a | 0.4364 | 0.1781 | 0.4432 | 0.0165 | 0.0274 | 0.0380 | 0.0273 | 2.16 |
| Br a | 0.8958 | 0.6707 | 0.1463 | 0.0348 | 0.0417 | 0.0691 | 0.0485 | 3.83 |
| Pb a | 0.3733 | 0.7585 | 0.0691 | 0.0294 | 0.0346 | 0.0496 | 0.0379 | 2.99 |
| Pb a | 0.7351 | 0.2513 | 0.9380 | 0.0293 | 0.0346 | 0.0496 | 0.0378 | 2.99 |

| T (K) | Mean U of B | Mean U of Cu | Mean U of Br | Mean U of Pb |
| --- | --- | --- | --- | --- |
| 0 | 0.0049 | 0.0030 | 0.0037 | 0.0021 |
| 100 | 0.0157 | 0.0103 | 0.0168 | 0.0128 |
| 200 | 0.0288 | 0.0197 | 0.0329 | 0.0253 |
| 300 | 0.0421 | 0.0292 | 0.0492 | 0.0378 |
| 400 | 0.0555 | 0.0389 | 0.0655 | 0.0504 |
| 600 | 0.0826 | 0.0582 | 0.0981 | 0.0756 |
| 900 | 0.1234 | 0.0872 | 0.1471 | 0.1134 |

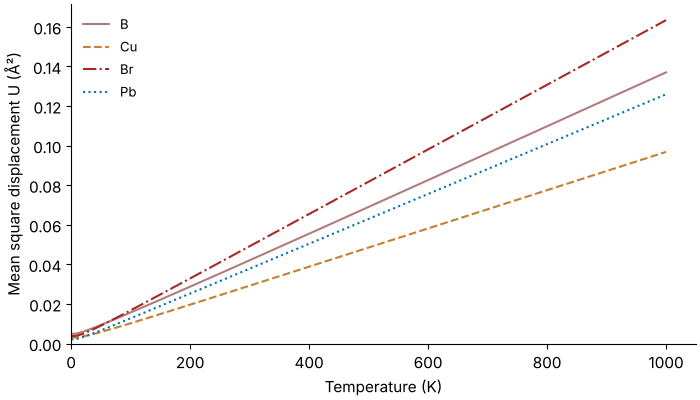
The harmonic mean square displacement along one direction in S13, averaged over directions and over each element's atoms. What remains at 0 K is zero-point motion.

#### The strongest X-ray line, worked through

For 0 0 2, d = 11.8546 Å, so 2θ = 7.45° and sin θ/λ = 0.0422 per Å. Each element's sum is over its atoms in the calculated cell of 20, and holds their phases and thermal factors.

| Element | f (electrons) | Sum, real part | Imaginary part |
| --- | --- | --- | --- |
| B | 4.80 | −1.964 | −0.088 |
| Cu | 28.60 | 1.988 | 0.098 |
| Br | 34.49 | −0.503 | −0.013 |
| Pb | 81.09 | 1.349 | 0.060 |

Adding f times each sum gives |F| = 139.6 electrons. The line's strength is |F|² times the number of equivalent reflections, 2, times the Lorentz and polarisation factor (1 + cos²2θ)/(sin²θ·cos θ) = 470.7. Neutrons have the same form without the factor 1 + cos²2θ.

#### Lines

From 2θ = 3.1° to 70°, 365 distinct reflections reach 1% of the strongest for X-rays or for neutrons. These are the 150 strongest. Reflections that overlap are listed apart.

| h k l | d (Å) | 2θ (°) | Equivalents | X-ray F (electrons) | X-ray strength (strongest = 100) | Neutron F (fm) | Neutron strength (strongest = 100) |
| --- | --- | --- | --- | --- | --- | --- | --- |
| 0 0 1 | 23.7092 | 3.72 | 2 | 57.4 | 68.0 | 5.6 | 49.4 |
| 0 0 2 | 11.8546 | 7.45 | 2 | 139.6 | 100.0 | 14.2 | 80.8 |
| 0 0 3 | 7.9031 | 11.19 | 2 | 24.7 | 1.4 | 11.4 | 23.3 |
| 0 1 0 | 6.0731 | 14.57 | 2 | 4.2 | 0.0 | 8.1 | 6.9 |
| 0 0 4 | 5.9273 | 14.93 | 2 | 83.5 | 8.8 | 30.4 | 93.0 |
| 0 1 −2 | 5.5460 | 15.97 | 2 | 149.0 | 24.4 | 29.3 | 75.8 |
| 0 1 2 | 5.2743 | 16.80 | 2 | 85.2 | 7.2 | 0.9 | 0.1 |
| 0 1 −3 | 4.9662 | 17.85 | 2 | 128.4 | 14.4 | 16.9 | 20.2 |
| 0 0 5 | 4.7418 | 18.70 | 2 | 120.2 | 11.5 | 26.3 | 44.6 |
| 0 1 3 | 4.6778 | 18.96 | 2 | 130.4 | 13.1 | 20.6 | 26.7 |
| 1 0 0 | 4.1642 | 21.32 | 2 | 91.5 | 5.1 | 22.4 | 25.2 |
| 0 1 4 | 4.1165 | 21.57 | 2 | 148.9 | 13.1 | 24.7 | 29.9 |
| 1 0 −2 | 4.0305 | 22.04 | 2 | 143.5 | 11.6 | 34.5 | 56.0 |
| 1 0 −3 | 3.8114 | 23.32 | 2 | 109.6 | 6.0 | 14.3 | 8.6 |
| 1 −1 1 | 3.5740 | 24.89 | 2 | 148.8 | 9.7 | 29.4 | 32.1 |
| 1 0 3 | 3.5688 | 24.93 | 2 | 118.6 | 6.1 | 16.6 | 10.2 |
| −1 1 2 | 3.5058 | 25.39 | 2 | 72.7 | 2.2 | 40.1 | 57.6 |
| 1 −1 2 | 3.4426 | 25.86 | 2 | 113.1 | 5.2 | 41.9 | 60.7 |
| 0 0 7 | 3.3870 | 26.29 | 2 | 24.7 | 0.2 | 18.8 | 11.8 |
| −1 1 3 | 3.3426 | 26.65 | 2 | 99.9 | 3.8 | 21.2 | 14.7 |
| 1 0 4 | 3.2865 | 27.11 | 2 | 185.5 | 12.6 | 37.6 | 44.6 |
| 1 1 0 | 3.2650 | 27.29 | 2 | 36.6 | 0.5 | 23.0 | 16.4 |
| 1 −1 3 | 3.2612 | 27.33 | 2 | 228.8 | 18.8 | 56.1 | 97.7 |
| 1 0 −5 | 3.2603 | 27.33 | 2 | 229.9 | 19.0 | 40.1 | 49.8 |
| 0 1 6 | 3.2223 | 27.66 | 2 | 73.5 | 1.9 | 29.6 | 26.6 |
| −1 1 4 | 3.1435 | 28.37 | 2 | 241.7 | 19.4 | 54.1 | 84.7 |
| 1 1 −3 | 3.1250 | 28.54 | 2 | 119.2 | 4.7 | 17.9 | 9.2 |
| 1 −1 4 | 3.0538 | 29.22 | 2 | 310.1 | 30.0 | 60.5 | 100.0 |
| 0 1 −7 | 3.0391 | 29.36 | 2 | 86.5 | 2.3 | 23.8 | 15.4 |
| 0 2 0 | 3.0365 | 29.39 | 2 | 352.3 | 38.2 | 59.5 | 95.9 |
| 1 0 5 | 3.0123 | 29.63 | 2 | 221.1 | 14.8 | 38.5 | 39.4 |
| 0 2 1 | 2.9887 | 29.87 | 2 | 229.5 | 15.7 | 52.2 | 71.4 |
| 1 0 −6 | 2.9877 | 29.88 | 2 | 263.8 | 20.7 | 57.4 | 86.5 |
| 1 1 −4 | 2.9830 | 29.93 | 2 | 237.0 | 16.6 | 46.2 | 55.8 |
| 0 0 8 | 2.9636 | 30.13 | 2 | 274.7 | 22.0 | 40.4 | 42.1 |
| −1 1 5 | 2.9303 | 30.48 | 2 | 97.9 | 2.7 | 23.3 | 13.7 |
| 1 1 3 | 2.9206 | 30.59 | 2 | 144.9 | 5.9 | 25.0 | 15.7 |
| 0 1 7 | 2.8832 | 30.99 | 2 | 138.8 | 5.3 | 28.6 | 20.0 |
| 1 −1 5 | 2.8398 | 31.48 | 2 | 158.9 | 6.7 | 24.0 | 13.7 |
| 1 1 −5 | 2.8181 | 31.73 | 2 | 202.5 | 10.7 | 54.0 | 68.4 |
| 0 2 3 | 2.7776 | 32.20 | 2 | 214.4 | 11.6 | 42.8 | 41.8 |
| 0 2 −4 | 2.7730 | 32.26 | 2 | 184.3 | 8.6 | 34.2 | 26.6 |
| 1 0 6 | 2.7588 | 32.43 | 2 | 117.6 | 3.4 | 18.3 | 7.6 |
| 1 1 4 | 2.7508 | 32.52 | 2 | 122.2 | 3.7 | 22.8 | 11.6 |
| 1 0 −7 | 2.7365 | 32.70 | 2 | 129.8 | 4.1 | 19.9 | 8.8 |
| 0 2 4 | 2.6372 | 33.97 | 2 | 209.4 | 9.9 | 54.5 | 61.3 |
| 0 0 9 | 2.6344 | 34.00 | 2 | 122.6 | 3.4 | 27.1 | 15.1 |
| 1 −1 6 | 2.6323 | 34.03 | 2 | 209.1 | 9.8 | 49.0 | 49.3 |
| 1 1 5 | 2.5765 | 34.79 | 2 | 263.2 | 14.8 | 49.3 | 47.9 |
| −1 2 2 | 2.5368 | 35.35 | 2 | 136.9 | 3.9 | 22.8 | 10.0 |
| 1 1 −7 | 2.4718 | 36.32 | 2 | 225.5 | 9.9 | 47.4 | 40.9 |
| 1 −2 3 | 2.4711 | 36.33 | 2 | 129.5 | 3.3 | 22.6 | 9.3 |
| −1 2 3 | 2.4664 | 36.40 | 2 | 122.3 | 2.9 | 26.7 | 12.9 |
| 1 −2 4 | 2.3829 | 37.72 | 2 | 183.8 | 6.1 | 26.4 | 11.9 |
| 0 2 6 | 2.3389 | 38.46 | 2 | 168.6 | 4.9 | 34.1 | 19.1 |
| −1 1 8 | 2.3340 | 38.54 | 2 | 146.8 | 3.7 | 22.5 | 8.3 |
| 1 1 −8 | 2.3070 | 39.01 | 2 | 49.8 | 0.4 | 20.7 | 6.9 |
| 1 2 1 | 2.2985 | 39.16 | 2 | 114.4 | 2.2 | 25.9 | 10.7 |
| 1 −2 5 | 2.2821 | 39.45 | 2 | 179.0 | 5.2 | 33.2 | 17.3 |
| 1 −1 8 | 2.2608 | 39.84 | 2 | 159.9 | 4.1 | 25.1 | 9.7 |
| 0 1 −10 | 2.2564 | 39.92 | 2 | 183.4 | 5.3 | 28.2 | 12.2 |
| 1 2 2 | 2.2476 | 40.09 | 2 | 130.6 | 2.7 | 21.4 | 7.0 |
| 1 1 7 | 2.2457 | 40.12 | 2 | 222.9 | 7.8 | 54.6 | 45.4 |
| 0 2 7 | 2.1945 | 41.10 | 2 | 61.9 | 0.6 | 24.7 | 8.9 |
| 0 2 −8 | 2.1897 | 41.19 | 2 | 259.1 | 9.9 | 64.0 | 59.5 |
| 1 2 −5 | 2.1719 | 41.55 | 2 | 210.1 | 6.4 | 46.6 | 31.1 |
| −1 2 6 | 2.1681 | 41.62 | 2 | 146.4 | 3.1 | 23.4 | 7.8 |
| 1 1 −9 | 2.1534 | 41.92 | 2 | 204.1 | 5.9 | 43.6 | 26.8 |
| 1 0 9 | 2.1503 | 41.98 | 2 | 122.4 | 2.1 | 26.8 | 10.1 |
| 1 0 −10 | 2.1348 | 42.30 | 2 | 147.7 | 3.0 | 24.8 | 8.5 |
| 1 2 −6 | 2.0932 | 43.18 | 2 | 238.0 | 7.5 | 44.3 | 26.2 |
| 2 0 −1 | 2.0887 | 43.28 | 2 | 340.4 | 15.3 | 77.3 | 79.5 |
| 0 1 −11 | 2.0720 | 43.65 | 2 | 214.2 | 5.9 | 46.0 | 27.8 |
| −1 2 7 | 2.0586 | 43.95 | 2 | 112.1 | 1.6 | 28.7 | 10.7 |
| 0 2 8 | 2.0582 | 43.96 | 2 | 276.5 | 9.7 | 62.7 | 50.9 |
| 2 0 −3 | 2.0541 | 44.05 | 2 | 222.2 | 6.3 | 50.8 | 33.3 |
| 2 −1 0 | 2.0424 | 44.31 | 2 | 129.5 | 2.1 | 31.5 | 12.7 |
| 1 2 5 | 2.0191 | 44.86 | 2 | 138.4 | 2.3 | 36.6 | 16.8 |
| 2 0 −4 | 2.0153 | 44.94 | 2 | 58.5 | 0.4 | 36.0 | 16.1 |
| 1 1 −10 | 2.0122 | 45.02 | 2 | 55.2 | 0.4 | 36.9 | 16.9 |
| 1 0 −11 | 1.9796 | 45.80 | 2 | 121.9 | 1.7 | 26.5 | 8.5 |
| −1 2 8 | 1.9508 | 46.51 | 2 | 138.5 | 2.2 | 35.2 | 14.6 |
| 1 2 6 | 1.9309 | 47.02 | 2 | 116.6 | 1.5 | 27.9 | 9.0 |
| 0 2 −10 | 1.9275 | 47.11 | 2 | 160.8 | 2.8 | 31.6 | 11.5 |
| 0 1 −12 | 1.9140 | 47.46 | 2 | 119.8 | 1.5 | 27.2 | 8.4 |
| 1 −3 0 | 1.9083 | 47.61 | 2 | 268.0 | 7.6 | 61.0 | 42.1 |
| 2 0 −6 | 1.9057 | 47.68 | 2 | 127.3 | 1.7 | 29.9 | 10.0 |
| −1 3 1 | 1.8988 | 47.87 | 2 | 79.7 | 0.7 | 31.2 | 10.9 |
| −1 1 11 | 1.8807 | 48.36 | 2 | 90.9 | 0.8 | 41.7 | 19.1 |
| −2 1 6 | 1.8583 | 48.98 | 2 | 120.5 | 1.4 | 26.1 | 7.3 |
| 1 0 11 | 1.8548 | 49.08 | 2 | 45.2 | 0.2 | 30.6 | 10.1 |
| 2 1 2 | 1.8534 | 49.12 | 2 | 155.7 | 2.4 | 32.8 | 11.6 |
| −1 3 3 | 1.8458 | 49.33 | 2 | 49.2 | 0.2 | 32.9 | 11.5 |
| 2 0 −7 | 1.8404 | 49.49 | 2 | 72.0 | 0.5 | 28.0 | 8.3 |
| 1 1 10 | 1.8367 | 49.59 | 2 | 164.3 | 2.6 | 50.6 | 27.0 |
| 1 −3 4 | 1.8281 | 49.84 | 2 | 142.6 | 1.9 | 34.0 | 12.1 |
| 0 3 5 | 1.8216 | 50.03 | 2 | 109.8 | 1.1 | 25.7 | 6.9 |
| −2 2 1 | 1.8158 | 50.20 | 2 | 211.7 | 4.2 | 38.3 | 15.1 |
| 0 2 −11 | 1.8113 | 50.34 | 2 | 80.3 | 0.6 | 29.6 | 9.0 |
| −1 3 4 | 1.8050 | 50.52 | 2 | 170.3 | 2.7 | 46.9 | 22.5 |
| 1 −3 5 | 1.7838 | 51.17 | 2 | 153.8 | 2.1 | 41.8 | 17.5 |
| −2 2 3 | 1.7832 | 51.19 | 2 | 183.3 | 3.0 | 40.6 | 16.5 |
| 1 3 −1 | 1.7505 | 52.21 | 2 | 252.2 | 5.5 | 68.1 | 45.0 |
| −1 2 10 | 1.7487 | 52.27 | 2 | 138.1 | 1.6 | 31.7 | 9.7 |
| 1 3 −2 | 1.7474 | 52.31 | 2 | 40.3 | 0.1 | 27.2 | 7.1 |
| 1 3 0 | 1.7440 | 52.42 | 2 | 92.9 | 0.7 | 42.5 | 17.4 |
| 1 3 −3 | 1.7350 | 52.72 | 2 | 176.5 | 2.6 | 36.2 | 12.5 |
| 1 1 11 | 1.7245 | 53.06 | 2 | 62.3 | 0.3 | 31.1 | 9.1 |
| 2 −2 4 | 1.7213 | 53.17 | 2 | 35.6 | 0.1 | 30.1 | 8.5 |
| 0 1 13 | 1.7177 | 53.29 | 2 | 167.6 | 2.3 | 44.8 | 18.8 |
| −2 2 5 | 1.7151 | 53.37 | 2 | 67.4 | 0.4 | 32.3 | 9.8 |
| 1 −1 12 | 1.7125 | 53.46 | 2 | 114.8 | 1.1 | 28.0 | 7.3 |
| 0 2 −12 | 1.7050 | 53.72 | 2 | 147.2 | 1.8 | 54.1 | 27.1 |
| 0 0 14 | 1.6935 | 54.11 | 2 | 146.5 | 1.7 | 31.0 | 8.8 |
| 0 3 7 | 1.6922 | 54.16 | 2 | 88.9 | 0.6 | 33.7 | 10.4 |
| 2 −2 5 | 1.6783 | 54.64 | 2 | 173.2 | 2.3 | 38.3 | 13.2 |
| 1 3 3 | 1.6728 | 54.84 | 2 | 65.9 | 0.3 | 31.0 | 8.6 |
| −1 1 13 | 1.6516 | 55.60 | 2 | 191.9 | 2.8 | 48.9 | 21.0 |
| 1 3 −6 | 1.6492 | 55.69 | 2 | 154.9 | 1.8 | 44.9 | 17.6 |
| 2 0 8 | 1.6433 | 55.91 | 2 | 119.0 | 1.0 | 34.3 | 10.2 |
| 2 2 −1 | 1.6394 | 56.05 | 2 | 143.9 | 1.5 | 33.4 | 9.6 |
| 2 2 −2 | 1.6386 | 56.08 | 2 | 150.5 | 1.7 | 32.3 | 9.0 |
| 2 2 0 | 1.6325 | 56.31 | 2 | 233.5 | 4.0 | 63.7 | 34.8 |
| 1 1 12 | 1.6230 | 56.67 | 2 | 173.2 | 2.1 | 46.0 | 18.0 |
| 1 −3 8 | 1.6206 | 56.76 | 2 | 140.3 | 1.4 | 31.7 | 8.5 |
| 2 2 1 | 1.6181 | 56.86 | 2 | 98.6 | 0.7 | 42.0 | 14.9 |
| 2 2 2 | 1.5967 | 57.69 | 2 | 126.7 | 1.1 | 42.6 | 15.0 |
| 1 3 5 | 1.5927 | 57.85 | 2 | 132.2 | 1.2 | 30.0 | 7.4 |
| 1 2 10 | 1.5903 | 57.94 | 2 | 134.6 | 1.2 | 29.9 | 7.3 |
| 0 3 −10 | 1.5888 | 58.00 | 2 | 191.7 | 2.5 | 51.1 | 21.4 |
| 2 −2 7 | 1.5797 | 58.37 | 2 | 165.8 | 1.8 | 41.2 | 13.8 |
| 2 0 9 | 1.5737 | 58.61 | 2 | 65.9 | 0.3 | 29.9 | 7.2 |
| 2 −1 9 | 1.5711 | 58.72 | 2 | 157.4 | 1.6 | 37.9 | 11.6 |
| 2 0 −11 | 1.5609 | 59.14 | 2 | 158.5 | 1.6 | 35.3 | 9.9 |
| 0 3 −11 | 1.5233 | 60.75 | 2 | 196.6 | 2.4 | 51.2 | 20.0 |
| −2 2 9 | 1.5188 | 60.95 | 2 | 210.0 | 2.7 | 60.1 | 27.4 |
| 0 1 15 | 1.5071 | 61.48 | 2 | 103.9 | 0.6 | 38.3 | 11.0 |
| 2 −1 10 | 1.5053 | 61.56 | 2 | 184.9 | 2.0 | 49.0 | 17.9 |
| 0 4 −4 | 1.4931 | 62.11 | 2 | 228.6 | 3.0 | 70.5 | 36.8 |
| 0 0 16 | 1.4818 | 62.64 | 2 | 167.2 | 1.6 | 45.5 | 15.1 |
| 0 4 3 | 1.4742 | 63.00 | 2 | 143.1 | 1.2 | 41.2 | 12.3 |
| −1 1 15 | 1.4669 | 63.35 | 2 | 143.7 | 1.2 | 43.4 | 13.5 |
| 1 2 −14 | 1.4341 | 64.98 | 2 | 150.4 | 1.2 | 43.0 | 12.8 |
| 0 4 −7 | 1.4186 | 65.78 | 2 | 154.2 | 1.2 | 45.8 | 14.3 |
| −2 2 11 | 1.4118 | 66.13 | 2 | 177.6 | 1.6 | 42.0 | 11.9 |
| 0 0 17 | 1.3947 | 67.05 | 2 | 84.3 | 0.4 | 42.6 | 12.0 |
| 3 −1 1 | 1.3804 | 67.84 | 2 | 103.5 | 0.5 | 32.3 | 6.8 |
| 2 2 −11 | 1.3658 | 68.67 | 2 | 138.7 | 0.9 | 40.7 | 10.6 |
| 1 4 2 | 1.3548 | 69.30 | 2 | 129.5 | 0.8 | 33.4 | 7.1 |
| 3 −1 3 | 1.3521 | 69.46 | 2 | 135.6 | 0.8 | 38.2 | 9.2 |

### Limits

As a test, six supercells were drawn from the harmonic phonons' own distribution of displacements, with zero-point motion. This is the rms force that the harmonic constants miss in them, as a share of the whole, at the first of 100, 300 and 600 K where it passes 40%. The test's supercell is smaller than the phonons', and has harmonic constants of its own. A large share need not shift an element's mean frequency much.

| T (K) | All atoms of S13 | B | Cu | Br | Pb |
| --- | --- | --- | --- | --- | --- |
| 300 | 49% | 38% | 30% | 56% | 39% |

Texture, absorption, anomalous scattering and diffuse scattering are left out. No thermal expansion could be calculated for S13, so its cell is the static one, and a warm sample's lines would shift. The neutron pattern is the nuclei's alone, with no magnetic lines. Neutrons are strongly absorbed by natural B, and that absorption is left out. In S13 49% of the rms force at 300 K isn't harmonic, so its values at that temperature and above are rough. No separate long-range electric term is added to the phonons, so the splitting of longitudinal from transverse optical modes is missing at Γ and rough near it.

## Local structure and the atoms' vibrations of polymorph S13

The phonons here are calculated in the learned interatomic potential that was used for the structure search.

Total scattering and X-ray absorption fine structure see distances between atoms, blurred by vibration. Neighbours tend to move together, so the blur is less than their separate motions would give. For two atoms joined by the unit vector d, the mean square relative displacement is σ² = d·U₁·d + d·U₂·d − 2⟨(d·u₁)(d·u₂)⟩, where U is an atom's own mean square displacement and the last term is summed over all the phonons with their phases.

### Polymorph S13

The phonons are the learned potential's, from a supercell of 1440 atoms and a mesh of 20×14×4 wave vectors. Distances are those of its static structure, with no thermal expansion.

#### Near contacts

Each row is a set of contacts that symmetry makes equal, in the first shell of its two elements. Two elements are listed if their shortest distance is within 1.25 times the larger of their nearest-neighbour distances. A shell ends at the widest gap in their distances that begins within 1.35 times the shortest. σ² is in Å². The last column is the share of the two atoms' separate motion at 300 K that their moving together removes.

| Pair | Length (Å) | In the primitive cell | σ² at 20 K | σ² at 100 K | σ² at 200 K | σ² at 300 K | σ² at 450 K | σ² at 600 K | Correlation |
| --- | --- | --- | --- | --- | --- | --- | --- | --- | --- |
| B–Br | 1.888 | 2 | 0.0023 | 0.0023 | 0.0024 | 0.0026 | 0.0030 | 0.0035 | 97% |
| B–Br | 1.898 | 2 | 0.0024 | 0.0024 | 0.0025 | 0.0026 | 0.0031 | 0.0036 | 97% |
| B–Br | 1.898 | 2 | 0.0024 | 0.0024 | 0.0025 | 0.0027 | 0.0031 | 0.0037 | 97% |
| Cu–Br | 2.398 | 2 | 0.0022 | 0.0026 | 0.0037 | 0.0051 | 0.0074 | 0.0097 | 88% |
| Cu–Br | 2.406 | 2 | 0.0022 | 0.0026 | 0.0038 | 0.0053 | 0.0076 | 0.0100 | 87% |
| Cu–Br | 2.418 | 2 | 0.0023 | 0.0028 | 0.0041 | 0.0057 | 0.0082 | 0.0108 | 87% |
| Cu–Br | 2.431 | 2 | 0.0024 | 0.0029 | 0.0044 | 0.0061 | 0.0088 | 0.0116 | 87% |
| Cu–Br | 3.166 | 2 | 0.0087 | 0.0228 | 0.0438 | 0.0653 | 0.0976 | 0.1300 | 22% |
| Cu–Br | 3.196 | 2 | 0.0088 | 0.0232 | 0.0448 | 0.0667 | 0.0997 | 0.1327 | 22% |
| Pb–Br | 2.821 | 2 | 0.0023 | 0.0034 | 0.0059 | 0.0086 | 0.0127 | 0.0169 | 90% |
| Pb–Br | 2.850 | 2 | 0.0024 | 0.0038 | 0.0067 | 0.0097 | 0.0144 | 0.0191 | 88% |
| Pb–Br | 2.905 | 2 | 0.0028 | 0.0046 | 0.0082 | 0.0121 | 0.0179 | 0.0238 | 79% |
| Pb–Br | 3.197 | 2 | 0.0039 | 0.0082 | 0.0153 | 0.0227 | 0.0338 | 0.0450 | 73% |
| Pb–Br | 3.230 | 2 | 0.0040 | 0.0088 | 0.0165 | 0.0245 | 0.0365 | 0.0486 | 74% |
| Pb–Br | 3.371 | 2 | 0.0044 | 0.0110 | 0.0209 | 0.0311 | 0.0465 | 0.0619 | 47% |

Where a shell is narrow, a measurement sees its thermal σ² and the static variance of its lengths added together. By kind, and split at any gap of over 0.2 Å, these are:

| Pair | Contacts in the primitive cell | Mean length (Å) | Static variance (Å²) | Thermal σ² at 20 K (Å²) | At 300 K | Range of lengths (Å) | Range of σ² at 300 K |
| --- | --- | --- | --- | --- | --- | --- | --- |
| B–Br | 6 | 1.895 | 0.0000 | 0.0023 | 0.0026 | 1.888 to 1.898 | 0.0026 to 0.0027 |
| Cu–Br from 2.40 Å | 8 | 2.413 | 0.0002 | 0.0023 | 0.0055 | 2.398 to 2.431 | 0.0051 to 0.0061 |
| Cu–Br from 3.17 Å | 4 | 3.181 | 0.0002 | 0.0088 | 0.0660 | 3.166 to 3.196 | 0.0653 to 0.0667 |
| Pb–Br from 2.82 Å | 6 | 2.859 | 0.0012 | 0.0025 | 0.0101 | 2.821 to 2.905 | 0.0086 to 0.0121 |
| Pb–Br from 3.20 Å | 6 | 3.266 | 0.0057 | 0.0041 | 0.0261 | 3.197 to 3.371 | 0.0227 to 0.0311 |

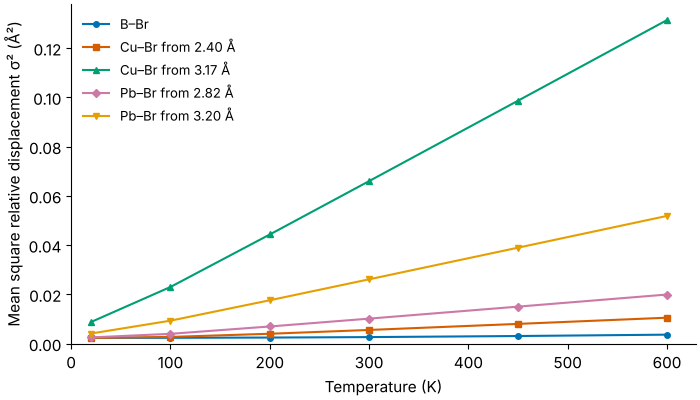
The mean σ² of each kind of near contact in S13. A stiff bond has a small value that rises slowly.

#### Pair distribution

Every pair within 13.5 Å adds a Gaussian of variance σ² at its distance. With ρᵢⱼ(r) the pairs of two elements per Å and per atom, each counted from both of its atoms, ρ the atoms per Å³ and w an element's weight, G(r) = Σ wᵢ·wⱼ·ρᵢⱼ(r)/(⟨w⟩²·r) − 4πr·ρ. Here ρ = 1/30.103. For X-rays w is taken as the atomic number, and for neutrons it is the natural element's scattering length in pymatgen's table. At 300 K, in 1/Å²:

| r (Å) | X-rays | neutrons |
| --- | --- | --- |
| 1.20 | −0.50 | −0.50 |
| 1.30 | −0.54 | −0.54 |
| 1.40 | −0.58 | −0.58 |
| 1.50 | −0.63 | −0.63 |
| 1.60 | −0.67 | −0.67 |
| 1.70 | −0.71 | −0.71 |
| 1.80 | −0.69 | −0.40 |
| 1.90 | −0.47 | 0.99 |
| 2.00 | −0.80 | −0.62 |
| 2.10 | −0.88 | −0.88 |
| 2.20 | −0.89 | −0.88 |
| 2.30 | −0.49 | −0.32 |
| 2.40 | 0.36 | 0.87 |
| 2.50 | −0.36 | −0.11 |
| 2.60 | −0.93 | −0.93 |
| 2.70 | −0.48 | −0.72 |
| 2.80 | 0.49 | −0.14 |
| 2.90 | 0.54 | −0.10 |
| 3.00 | −0.13 | −0.48 |
| 3.10 | −0.26 | −0.52 |
| 3.20 | 0.44 | 0.13 |
| 3.30 | 1.09 | 0.83 |
| 3.40 | 0.55 | 0.47 |
| 3.50 | 0.27 | 0.35 |
| 3.60 | 0.16 | 0.25 |
| 3.70 | 0.25 | 0.34 |
| 3.80 | 0.51 | 0.62 |
| 3.90 | 0.73 | 0.82 |
| 4.00 | 0.85 | 0.86 |
| 4.10 | 0.84 | 0.75 |
| 4.20 | 0.63 | 0.54 |
| 4.30 | 0.29 | 0.26 |
| 4.40 | 0.02 | 0.02 |
| 4.50 | −0.05 | −0.14 |
| 4.60 | 0.02 | −0.21 |
| 4.70 | 0.11 | −0.18 |
| 4.80 | 0.11 | −0.11 |
| 4.90 | −0.14 | −0.26 |
| 5.00 | −0.44 | −0.47 |
| 5.10 | −0.60 | −0.59 |
| 5.20 | −0.67 | −0.63 |
| 5.30 | −0.66 | −0.55 |
| 5.40 | −0.54 | −0.32 |
| 5.50 | −0.51 | −0.23 |
| 5.60 | −0.68 | −0.45 |
| 5.70 | −0.80 | −0.66 |
| 5.80 | −0.65 | −0.60 |
| 5.90 | −0.29 | −0.32 |
| 6.00 | 0.09 | −0.02 |
| 6.10 | 0.25 | 0.11 |
| 6.20 | 0.20 | 0.06 |
| 6.30 | 0.14 | 0.00 |
| 6.40 | 0.27 | 0.08 |
| 6.50 | 0.58 | 0.32 |
| 6.60 | 0.92 | 0.60 |
| 6.70 | 1.18 | 0.84 |
| 6.80 | 1.32 | 1.01 |
| 6.90 | 1.32 | 1.10 |
| 7.00 | 1.12 | 0.99 |
| 7.10 | 0.72 | 0.68 |
| 7.20 | 0.30 | 0.33 |
| 7.30 | −0.04 | 0.07 |
| 7.40 | −0.28 | −0.13 |
| 7.50 | −0.41 | −0.24 |
| 7.60 | −0.43 | −0.25 |
| 7.70 | −0.42 | −0.20 |
| 7.80 | −0.47 | −0.21 |
| 7.90 | −0.56 | −0.26 |
| 8.00 | −0.60 | −0.29 |

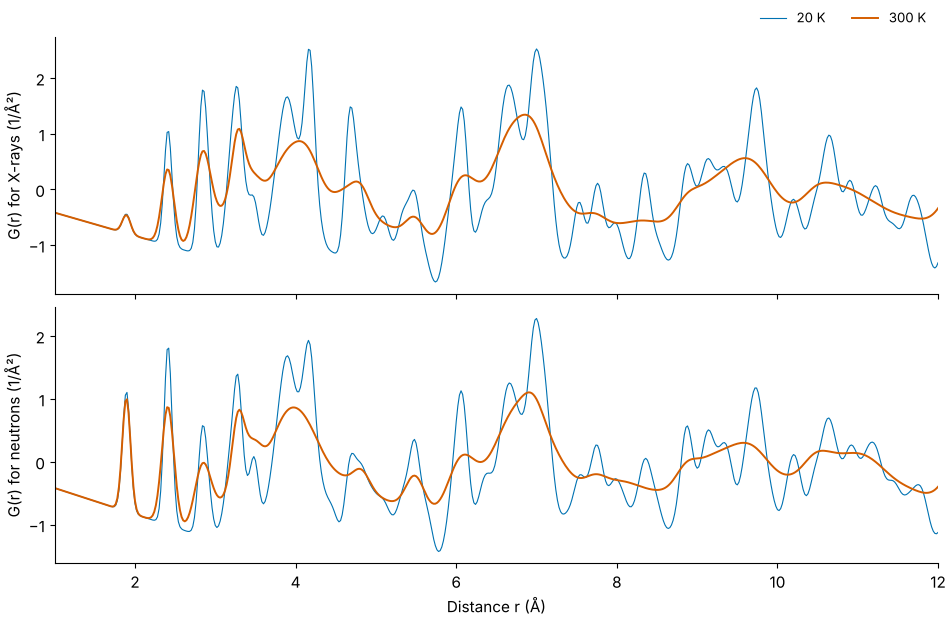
The reduced pair distribution function of S13 at 20 and 300 K, weighted for X-rays and for neutrons. The peaks' widths come from harmonic vibration alone, with no instrument's blur.

#### Kinetic energies and isotopes

An atom's kinetic energy K is half of its share of every mode's energy, and its mean force constant is its mass times its mean square angular frequency. K exceeds the classical 3kT/2 by an amount that, when hot, goes as the force constant over the mass, so among one element's sites the stiffest draws the heavy isotopes most. Modes too soft to count elsewhere are given their classical energy here. For a nominal isotope one unit heavier than the element's mean mass m, whether or not it has one, ln β = (K/kT − 3/2)/(m + 1), to first order in the mass. For the first site below at 300 K that is (67.069/25.852 − 1.5)/(10.81 + 1) = 92.66×10⁻³. Between two phases at equilibrium the difference of their 1000 ln β is the vibrational part of the fractionation, per thousand. In the heaviest elements the nucleus's size matters more.

| Element | Atoms | Nearest neighbour (Å) | K at 20 K (meV) | K at 300 K | K at 600 K | Force constant (N/m) | 1000 ln β at 300 K | At 600 K |
| --- | --- | --- | --- | --- | --- | --- | --- | --- |
| B | 2 | 1.888 | 58.768 | 67.069 | 93.781 | 294 | 92.66 | 26.57 |
| Cu | 1 | 2.406 | 14.222 | 41.024 | 78.696 | 115 | 1.35 | 0.34 |
| Cu | 1 | 2.398 | 14.198 | 41.007 | 78.688 | 115 | 1.34 | 0.34 |
| Br | 2 | 1.898 | 10.171 | 40.549 | 78.500 | 123 | 0.85 | 0.23 |
| Br | 2 | 1.888 | 9.787 | 40.545 | 78.504 | 124 | 0.85 | 0.23 |
| Br | 2 | 1.898 | 10.147 | 40.545 | 78.499 | 123 | 0.84 | 0.23 |
| Br | 2 | 2.821 | 9.043 | 39.614 | 77.976 | 53 | 0.40 | 0.10 |
| Br | 2 | 2.406 | 10.562 | 39.992 | 78.169 | 78 | 0.58 | 0.15 |
| Br | 2 | 2.905 | 8.101 | 39.394 | 77.865 | 39 | 0.29 | 0.07 |
| Br | 2 | 2.398 | 10.957 | 40.071 | 78.209 | 83 | 0.62 | 0.16 |
| Pb | 2 | 2.821 | 6.176 | 39.191 | 77.763 | 68 | 0.08 | 0.02 |

### Limits

As a test, six supercells were drawn from the harmonic phonons' own distribution of displacements, with zero-point motion. This is the rms force that the harmonic constants miss in them, as a share of the whole, at the first of 100, 300 and 600 K where it passes 40%. The test's supercell is smaller than the phonons', and has harmonic constants of its own. A large share need not shift an element's mean frequency much.

| T (K) | All atoms of S13 | B | Cu | Br | Pb |
| --- | --- | --- | --- | --- | --- |
| 300 | 49% | 38% | 30% | 56% | 39% |

The motion is harmonic, so the peaks are symmetric. These values have no error bar of their own. The potential has no spins, so magnetic order, its heat capacity and its coupling to the lattice are left out. In S13 49% of the rms force at 300 K isn't harmonic, so its values at that temperature and above are rough. No separate long-range electric term is added to the phonons, so the splitting of longitudinal from transverse optical modes is missing at Γ and rough near it. Neutrons are strongly absorbed by natural B, and that absorption is left out.

## Optical properties of CuBPbBr7 in polymorph S13

It is one ordered structure, in space group P1.

#### Set-up

The cell has 20 atoms, and these vectors in Å, which fix the axes x, y and z and all fractional coordinates: a₁ = (4.2029, 0.0174, 0.0161); a₂ = (-0.6973, 6.0819, 0.0033); a₃ = (-1.8279, -1.4994, 23.7009). The ground state is that of r²SCAN+rVV10 in VASP, at 600 eV on a 6×4×1 mesh, with 174 valence electrons. A Hubbard U − J of 3.1 eV on the d shell of Cu is added, as calculated in VASP for this composition, chosen within the range tried to match HSE06's moment, and the structure is kept as it was relaxed, without a U and with the relaxation's own spins. The spins are in the lowest collinear order that was found for a cell of 20 atoms, with all parallel.

```
       N       E                     dE             d eps       ncg     rms          rms(c)
DAV:   1     0.285489678131E+04    0.28549E+04   -0.81521E+04  7232   0.206E+03
DAV:   2     0.309710852216E+03   -0.25452E+04   -0.23938E+04  8080   0.776E+02
DAV:   3    -0.279952639498E+03   -0.58966E+03   -0.55780E+03 10896   0.481E+02
DAV:   4    -0.370536714741E+03   -0.90584E+02   -0.87115E+02 11872   0.214E+02
DAV:   5    -0.378225320974E+03   -0.76886E+01   -0.75194E+01 11848   0.891E+01
DAV:   6    -0.378953394949E+03   -0.72807E+00   -0.71626E+00 11656   0.249E+01    0.133E+01
DAV:   7    -0.340006430931E+03    0.38947E+02   -0.28554E+01  9544   0.124E+02    0.744E+00
DAV:   8    -0.339809358089E+03    0.19707E+00   -0.27453E+00 11688   0.174E+01    0.551E+00
DAV:   9    -0.339620937641E+03    0.18842E+00   -0.13186E+00 10448   0.146E+01    0.282E+00
DAV:  10    -0.339721724375E+03   -0.10079E+00   -0.68562E-01 11440   0.184E+01    0.119E+00
DAV:  11    -0.339741009948E+03   -0.19286E-01   -0.11632E-01 11088   0.306E+00    0.990E-01
DAV:  12    -0.339734172621E+03    0.68373E-02   -0.71208E-02 10232   0.877E+00    0.388E-01
DAV:  13    -0.339737167996E+03   -0.29954E-02   -0.23619E-02 10896   0.293E+00    0.216E-01
DAV:  14    -0.339737008748E+03    0.15925E-03   -0.67262E-03 10608   0.218E+00    0.961E-02
DAV:  15    -0.339736918768E+03    0.89980E-04   -0.10953E-03 11088   0.327E-01    0.456E-02
DAV:  16    -0.339736844214E+03    0.74554E-04   -0.34708E-04 10856   0.166E-01    0.233E-02
DAV:  17    -0.339736825509E+03    0.18705E-04   -0.71646E-05  9080   0.116E-01    0.135E-02
DAV:  18    -0.339736796826E+03    0.28683E-04   -0.31204E-05  6216   0.160E-01    0.782E-03
DAV:  19    -0.339736797218E+03   -0.39228E-06   -0.88249E-05  7960   0.117E-01    0.644E-03
DAV:  20    -0.339736794219E+03    0.29985E-05   -0.36951E-05  6920   0.572E-02
   1 F= -.33973679E+03 E0= -.33973679E+03  d E =-.192079E-11  mag=     2.0000
```

Its density was then held while many empty bands were found on other meshes. ε₂ is the sum of the squared dipoles of all the vertical transitions at each energy, broadened by Gaussians of 0.1 eV, since tetrahedra need too much memory in so large a cell. This treats electrons and holes as independent, so it has no excitons, no local fields and no transitions that need a phonon. These are the optical run's main settings.

```
ENCUT = 600
NBANDS = 266
ISMEAR = 0
SIGMA = 0.1
ISPIN = 2
LDAU = True
LDAUL = -1 2 -1 -1
LDAUU = 0.0 3.1 0.0 0.0
METAGGA = R2SCAN
LUSE_VDW = True
BPARAM = 11.95
CPARAM = 0.0093
ICHARG = 11
LOPTICS = True
OMEGAMAX = 120
NEDOS = 12001
CSHIFT = 1e-06
```

#### Convergence

Both meshes are moved off Γ by half a step, along each axis that has more than one point. A point that lies right on a light band's edge gives that edge too much weight. Here the edge isn't at Γ, so the mesh whose least direct gap is nearer the true one may overshoot, and the other fall short.

On the 5×4×1 mesh VASP's real part begins with the static tensor:

```
  frequency dependent      REAL DIELECTRIC FUNCTION (independent particle, no local field effects) density-density
     E(ev)        X           Y           Z
    0.000000    4.125377    4.586839    4.375890
```

On the 7×5×2 mesh VASP's real part begins with the static tensor:

```
  frequency dependent      REAL DIELECTRIC FUNCTION (independent particle, no local field effects) density-density
     E(ev)        X           Y           Z
    0.000000    4.132322    4.578398    4.376719
```

| Mesh | Distinct points | Bands | Complete to (eV) | Least direct gap (eV) | ε₁(0) along x | Along y | Along z | Mean |
| --- | --- | --- | --- | --- | --- | --- | --- | --- |
| 5×4×1 | 10 | 272 | 25.47 | 1.283 | 4.125 | 4.586 | 4.375 | 4.362 |
| 7×5×2 | 35 | 272 | 25.34 | 1.243 | 4.132 | 4.578 | 4.376 | 4.362 |

A run is complete up to its top band's lowest level, measured from the valence top. VASP rounds the number of bands up to suit its processors, so two meshes can have unlike numbers. The finer mesh is the one used from here on. As a check, the static limit was also summed directly from the dipoles at the mesh's points, as ε = 1 + (8π e²/V) Σ w r²/ΔE, where r² is the squared dipole as a mean over x, y and z, with e² = 14.400 eV Å, V = 606.33 Å³ and w each point's weight with its spins. That gives 4.362, against 4.362 from VASP. Up to 23 eV, where both runs are complete, this sum is 4.323 on the coarser mesh and 4.323 on the finer. The table shows how this sum and the oscillator strengths build up with the transitions' energy.

| Up to (eV) | ε₁(0) so far | Electrons' worth of strength |
| --- | --- | --- |
| 2 | 1.021 | 0.03 |
| 3 | 1.259 | 0.72 |
| 4 | 1.424 | 1.62 |
| 5 | 1.848 | 5.57 |
| 6 | 2.410 | 12.86 |
| 7 | 2.703 | 18.25 |
| 8 | 2.932 | 23.93 |
| 9 | 3.150 | 30.85 |
| 10 | 3.416 | 41.46 |
| 12 | 3.869 | 65.16 |
| 14 | 4.079 | 80.45 |
| 16 | 4.184 | 90.71 |
| 18 | 4.243 | 98.11 |
| 20 | 4.282 | 104.38 |
| 22 | 4.315 | 110.60 |
| 24 | 4.330 | 114.10 |
| 26 | 4.340 | 116.93 |
| 28 | 4.346 | 118.81 |
| 30 | 4.349 | 119.84 |
| all | 4.362 | 128.44 |

A complete set of bands would give about the cell's 174 electrons, so 46 are missing, all in transitions above 25.34 eV. One electron's strength at the energy ΔE adds (4π e² ħ²/mV)/ΔE² = 2.27 eV²/ΔE² to the static permittivity. So the permittivity here is too low, by at most 46 × 2.27/25.34² = 0.16, and by less as far as those transitions lie higher.

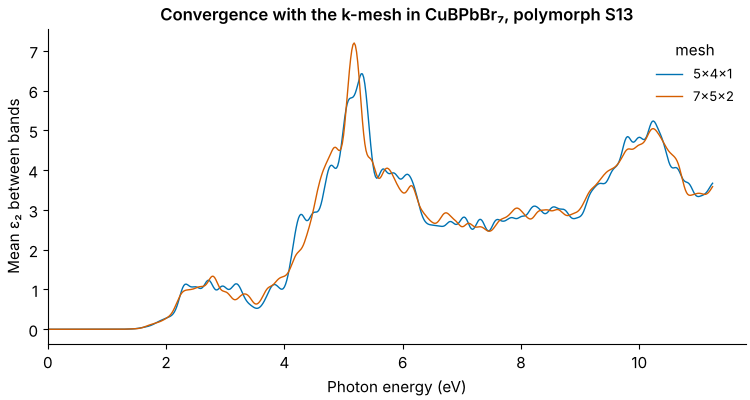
The mean ε₂ of transitions between bands on each k-mesh, as calculated, with no shift and no further smoothing.

#### The gap

The band edges were sought on the finer mesh and in a further run at the held density, at Γ and at the points where the band edges lay without a U. These are VASP's levels in eV round the gap, where the edges and the least direct gap lie.

```
 spin component 1
 k-point     2 :       0.0000    0.0000    0.0000
  band No.  band energies     occupation
     87      -0.3076      1.00000
     88      -0.1451      1.00000
     89       3.3089      0.00000
     90       3.4766      0.00000
 spin component 2
 k-point     3 :      -0.5000    0.0000    0.5000
  band No.  band energies     occupation
     85      -0.9060      1.00000
     86      -0.8084      1.00000
     87       0.8655      0.00000
     88       0.9438      0.00000
 spin component 2
 k-point     1 :       0.0714    0.5000    0.2500
  band No.  band energies     occupation
     85      -0.4678      1.00000
     86      -0.3494      1.00000
     87       0.8938      0.00000
     88       0.9668      0.00000
```

So r²SCAN+rVV10+U has the valence top at Γ, spin 1 and the conduction bottom at (-0.5, 0, 0.5), spin 2, and its gap is 0.8655 − (-0.1451) = 1.011 eV. The least direct gap is 1.243 eV, at (0.071, 0.5, 0.25), spin 2.

A semilocal functional tends to make gaps too narrow, so the levels were calculated again in the hybrid HSE06, with no U. A gap needs fewer k-points than a spectrum does. It was run at 500 eV on a 3×2×1 mesh, with the points where the band edges lay without a U added at no weight where the mesh lacks them. r²SCAN+U was run first with the same settings and no rVV10, to give the starting orbitals and a gap to compare with.

```
 spin component 1
 k-point     1 :       0.0000    0.0000    0.0000
  band No.  band energies     occupation
     87      -0.2985      1.00000
     88      -0.1375      1.00000
     89       3.3451      0.00000
     90       3.4996      0.00000
 k-point     2 :       0.3333    0.0000    0.0000
  band No.  band energies     occupation
     87      -0.7203      1.00000
     88      -0.6191      1.00000
     89       3.7094      0.00000
     90       3.7941      0.00000
 k-point     3 :       0.0000    0.5000    0.0000
  band No.  band energies     occupation
     87      -0.4600      1.00000
     88      -0.3603      1.00000
     89       2.8498      0.00000
     90       3.0834      0.00000
 k-point     4 :       0.3333    0.5000    0.0000
  band No.  band energies     occupation
     87      -0.4207      1.00000
     88      -0.3882      1.00000
     89       2.9450      0.00000
     90       3.3371      0.00000
 k-point     5 :      -0.5000    0.0000    0.5000
  band No.  band energies     occupation
     87      -0.8116      1.00000
     88      -0.6995      1.00000
     89       3.7550      0.00000
     90       3.8059      0.00000
 spin component 2
 k-point     1 :       0.0000    0.0000    0.0000
  band No.  band energies     occupation
     85      -0.4984      1.00000
     86      -0.2974      1.00000
     87       1.2266      0.00000
     88       1.5024      0.00000
 k-point     2 :       0.3333    0.0000    0.0000
  band No.  band energies     occupation
     85      -0.7910      1.00000
     86      -0.6888      1.00000
     87       0.9760      0.00000
     88       1.0338      0.00000
 k-point     3 :       0.0000    0.5000    0.0000
  band No.  band energies     occupation
     85      -0.4606      1.00000
     86      -0.3604      1.00000
     87       0.8830      0.00000
     88       0.9471      0.00000
 k-point     4 :       0.3333    0.5000    0.0000
  band No.  band energies     occupation
     85      -0.5401      1.00000
     86      -0.4062      1.00000
     87       1.2025      0.00000
     88       1.2934      0.00000
 k-point     5 :      -0.5000    0.0000    0.5000
  band No.  band energies     occupation
     85      -0.8952      1.00000
     86      -0.7931      1.00000
     87       0.8713      0.00000
     88       0.9478      0.00000
```

Its gap is 0.8713 − (-0.1375) = 1.009 eV, and its least direct gap among these few points 1.243 eV. The hybrid then took these settings and cycles.

```
ENCUT = 500
NBANDS = 96
ISPIN = 2
GGA = PE
LHFCALC = True
HFSCREEN = 0.20787
PRECFOCK = Fast
```

```
       N       E                     dE             d eps       ncg     rms          rms(c)
DAV:   1    -0.756616875428E+02   -0.75662E+02   -0.68242E+00  2608   0.279E+01    0.218E+00
DAV:   2    -0.756085818687E+02    0.53106E-01   -0.26843E-01  3360   0.968E+00    0.154E+00
DAV:   3    -0.755632598025E+02    0.45322E-01   -0.88149E-02  2816   0.465E+00    0.100E+00
DAV:   4    -0.755477102939E+02    0.15550E-01   -0.28737E-02  2848   0.237E+00    0.655E-01
DAV:   5    -0.755420700047E+02    0.56403E-02   -0.10925E-02  2736   0.187E+00    0.424E-01
DAV:   6    -0.755402452098E+02    0.18248E-02   -0.39594E-03  2240   0.685E-01    0.286E-01
DAV:   7    -0.755395465197E+02    0.69869E-03   -0.11577E-03  1904   0.509E-01    0.196E-01
DAV:   8    -0.755392712708E+02    0.27525E-03   -0.51952E-04  1648   0.342E-01    0.136E-01
DAV:   9    -0.755391649458E+02    0.10632E-03   -0.27303E-04  1216   0.211E-01
   1 F= -.75539165E+02 E0= -.75539165E+02  d E =-.177332-135  mag=     2.0000
```

These are its levels at every point that was run.

```
 spin component 1
 k-point     1 :       0.0000    0.0000    0.0000
  band No.  band energies     occupation
     87      -0.7103      1.00000
     88      -0.5316      1.00000
     89       3.5190      0.00000
     90       3.7376      0.00000
 k-point     2 :       0.3333    0.0000    0.0000
  band No.  band energies     occupation
     87      -1.1215      1.00000
     88      -1.0276      1.00000
     89       3.9298      0.00000
     90       4.0431      0.00000
 k-point     3 :       0.0000    0.5000    0.0000
  band No.  band energies     occupation
     87      -0.7899      1.00000
     88      -0.6809      1.00000
     89       2.9706      0.00000
     90       3.2363      0.00000
 k-point     4 :       0.3333    0.5000    0.0000
  band No.  band energies     occupation
     87      -0.8165      1.00000
     88      -0.7597      1.00000
     89       3.0856      0.00000
     90       3.4815      0.00000
 k-point     5 :      -0.5000    0.0000    0.5000
  band No.  band energies     occupation
     87      -1.2175      1.00000
     88      -1.1399      1.00000
     89       3.9794      0.00000
     90       4.0383      0.00000
 spin component 2
 k-point     1 :       0.0000    0.0000    0.0000
  band No.  band energies     occupation
     85      -0.9497      1.00000
     86      -0.7093      1.00000
     87       1.6239      0.00000
     88       1.8678      0.00000
 k-point     2 :       0.3333    0.0000    0.0000
  band No.  band energies     occupation
     85      -1.2443      1.00000
     86      -1.0551      1.00000
     87       1.3074      0.00000
     88       1.3705      0.00000
 k-point     3 :       0.0000    0.5000    0.0000
  band No.  band energies     occupation
     85      -0.7902      1.00000
     86      -0.6809      1.00000
     87       1.2052      0.00000
     88       1.2618      0.00000
 k-point     4 :       0.3333    0.5000    0.0000
  band No.  band energies     occupation
     85      -0.9467      1.00000
     86      -0.7615      1.00000
     87       1.5881      0.00000
     88       1.6407      0.00000
 k-point     5 :      -0.5000    0.0000    0.5000
  band No.  band energies     occupation
     85      -1.3635      1.00000
     86      -1.1953      1.00000
     87       1.1970      0.00000
     88       1.2645      0.00000
```

The valence top lies at Γ in spin 1 and the conduction bottom at (-0.5, 0, 0.5) in spin 2, so the gap is 1.1970 − (-0.5316) = 1.729 eV. Among these points the least direct gap is 1.886 eV, at (0, 0.5, 0). At the same settings the hybrid thus changes the gap by +0.720 eV. Those settings, with no rVV10, a lower cutoff and fewer points, take the gap from r²SCAN+rVV10+U's 1.011 to 1.009 eV, which no error bar here covers. Against the gap of the spectrum's own bands, HSE06's lies 1.7286 − 1.0106 = 0.7180 eV higher. Moving all their empty levels up by that puts their least direct gap at 1.243 + 0.718 = 1.96 eV.

These are the gaps within each spin, from the levels of those two runs.

| Spin | r²SCAN+U (eV) | HSE06 (eV) | Change |
| --- | --- | --- | --- |
| 1 | 2.987 | 3.502 | +0.515 |
| 2 | 1.169 | 1.878 | +0.709 |

So one shift doesn't suit every transition. The table of error bars also has the values with all of them moved by 0.515 eV, which shows what that could do to the permittivity and index, and doesn't apply to the edge.

For an error bar both were run again on a 2×2×1 mesh. First r²SCAN+U, then HSE06:

```
 spin component 1
 k-point     1 :       0.0000    0.0000    0.0000
  band No.  band energies     occupation
     87      -0.2956      1.00000
     88      -0.0988      1.00000
     89       3.3396      0.00000
     90       3.5131      0.00000
 spin component 2
 k-point     5 :      -0.5000    0.0000    0.5000
  band No.  band energies     occupation
     85      -0.8825      1.00000
     86      -0.7956      1.00000
     87       0.8973      0.00000
     88       0.9744      0.00000
```

```
 spin component 1
 k-point     1 :       0.0000    0.0000    0.0000
  band No.  band energies     occupation
     87      -0.7171      1.00000
     88      -0.5041      1.00000
     89       3.5191      0.00000
     90       3.7584      0.00000
 spin component 2
 k-point     5 :      -0.5000    0.0000    0.5000
  band No.  band energies     occupation
     85      -1.3683      1.00000
     86      -1.2104      1.00000
     87       1.2250      0.00000
     88       1.2911      0.00000
```

Here the gaps are 0.8973 − (-0.0988) = 0.996 eV and 1.2250 − (-0.5041) = 1.729 eV, so the hybrid's change is +0.733 eV. HSE06's gaps on the two meshes differ by |1.7286 − 1.7291| = 0.0005 eV.

Heavy atoms' orbitals make up part of the band edges, so r²SCAN+U was also run with spinors and spin–orbit coupling, self-consistently on a 3×2×1 mesh with the points where the band edges lay without a U added, and with the spins along z. Without the coupling it gave edges that are already printed above. These are the edges with it, where each level holds one electron.

```
 k-point     1 :       0.0000    0.0000    0.0000
  band No.  band energies     occupation
    171      -0.4228      1.00000
    172      -0.2739      1.00000
    173      -0.2726      1.00000
    174      -0.1256      1.00000
    175       1.2097      0.00000
    176       1.4866      0.00000
    177       2.9585      0.00000
    178       2.9588      0.00000
 k-point     7 :      -0.5000    0.0000    0.5000
  band No.  band energies     occupation
    171      -0.8743      1.00000
    172      -0.7780      1.00000
    173      -0.7558      1.00000
    174      -0.6912      1.00000
    175       0.8545      0.00000
    176       0.9313      0.00000
    177       3.5399      0.00000
    178       3.5419      0.00000
```

The gap goes from 0.8713 − (-0.1375) = 1.009 eV to 0.8545 − (-0.1256) = 0.980 eV, a change of -0.029 eV. Added to HSE06's gap, that gives 1.70 eV. The spectrum below leaves the coupling out.

#### Which transitions are allowed

A transition's oscillator strength along an axis is f = ΔE |r|² / (ħ²/2m), with r the dipole between its two states, read from VASP's file WAVEDER. It is added up over degenerate levels, for one spin. ħ²/2m is 3.810 eV Å². Here and below, physical constants are CODATA's. V1 is the highest filled band and C1 the lowest empty one. Here a transition counts as allowed if f reaches 0.05 along some axis, as forbidden if it stays under 0.001, and as weak in between. These are the lowest at the points of the further run, among those from at most the 11 highest filled bands to at most the 7 lowest empty ones, with r²SCAN+rVV10+U's own energies.

At (0.071, 0.5, 0.25):

| ΔE (eV) | Spin | From | To | r² along x, y, z (Å²) | f along x | f along y | f along z | Kind |
| --- | --- | --- | --- | --- | --- | --- | --- | --- |
| 1.243 | 2 | V1 (Br p 76% and Pb s 22%) | C1 (Cu d 68% and Br p 30%) | 0.0000, 0.0015, 0.0029 | 0.0000 | 0.0005 | 0.0009 | forbidden |
| 1.316 | 2 | V1 (Br p 76% and Pb s 22%) | C2 (Cu d 66% and Br p 31%) | 0.0001, 0.0002, 0.0000 | 0.0000 | 0.0001 | 0.0000 | forbidden |
| 1.362 | 2 | V2 (Br p 76% and Pb s 21%) | C1 (Cu d 68% and Br p 30%) | 0.0008, 0.0004, 0.0007 | 0.0003 | 0.0001 | 0.0002 | forbidden |
| 1.435 | 2 | V2 (Br p 76% and Pb s 21%) | C2 (Cu d 66% and Br p 31%) | 0.0001, 0.0004, 0.0044 | 0.0000 | 0.0002 | 0.0017 | weak |
| 1.655 | 2 | V3 (Br p 96%) | C1 (Cu d 68% and Br p 30%) | 0.0030, 0.0046, 0.0070 | 0.0013 | 0.0020 | 0.0031 | weak |
| 1.687 | 2 | V4 (Br p 96%) | C1 (Cu d 68% and Br p 30%) | 0.0041, 0.0489, 0.0030 | 0.0018 | 0.0217 | 0.0013 | weak |
| 1.728 | 2 | V3 (Br p 96%) | C2 (Cu d 66% and Br p 31%) | 0.0065, 0.0649, 0.0937 | 0.0030 | 0.0295 | 0.0425 | weak |
| 1.760 | 2 | V4 (Br p 96%) | C2 (Cu d 66% and Br p 31%) | 0.0027, 0.0004, 0.0096 | 0.0013 | 0.0002 | 0.0044 | weak |
| 1.830 | 2 | V5 (Br p 94%) | C1 (Cu d 68% and Br p 30%) | 0.0149, 0.0002, 0.0143 | 0.0072 | 0.0001 | 0.0069 | weak |
| 1.861 | 2 | V6 (Br p 89%) | C1 (Cu d 68% and Br p 30%) | 0.0003, 0.0062, 0.0108 | 0.0002 | 0.0030 | 0.0053 | weak |
| 1.903 | 2 | V5 (Br p 94%) | C2 (Cu d 66% and Br p 31%) | 0.0043, 0.0099, 0.0113 | 0.0022 | 0.0050 | 0.0056 | weak |
| 1.934 | 2 | V6 (Br p 89%) | C2 (Cu d 66% and Br p 31%) | 0.0000, 0.0141, 0.0053 | 0.0000 | 0.0072 | 0.0027 | weak |

At Γ:

| ΔE (eV) | Spin | From | To | r² along x, y, z (Å²) | f along x | f along y | f along z | Kind |
| --- | --- | --- | --- | --- | --- | --- | --- | --- |
| 1.531 | 2 | V1 (Br p 91%) | C1 (Cu d 64% and Br p 34%) | 0.0024, 0.0027, 0.0169 | 0.0010 | 0.0011 | 0.0068 | weak |
| 1.729 | 2 | V2 (Br p 95%) | C1 (Cu d 64% and Br p 34%) | 0.0000, 0.0000, 0.0000 | 0.0000 | 0.0000 | 0.0000 | forbidden |
| 1.809 | 2 | V1 (Br p 91%) | C2 (Cu d 55% and Br p 45%) | 0.0019, 0.0016, 0.0000 | 0.0009 | 0.0008 | 0.0000 | forbidden |
| 1.921 | 2 | V3 (Br p 87%) | C1 (Cu d 64% and Br p 34%) | 0.0000, 0.0000, 0.0000 | 0.0000 | 0.0000 | 0.0000 | forbidden |
| 1.990 | 2 | V4 (Br p 71% and Cu d 27%) | C1 (Cu d 64% and Br p 34%) | 0.0000, 0.0000, 0.0000 | 0.0000 | 0.0000 | 0.0000 | forbidden |
| 2.007 | 2 | V2 (Br p 95%) | C2 (Cu d 55% and Br p 45%) | 0.0000, 0.0000, 0.0000 | 0.0000 | 0.0000 | 0.0000 | forbidden |
| 2.107 | 2 | V5 (Br p 94%) | C1 (Cu d 64% and Br p 34%) | 0.0021, 0.0006, 0.0271 | 0.0011 | 0.0003 | 0.0150 | weak |
| 2.127 | 2 | V6 (Br p 92%) | C1 (Cu d 64% and Br p 34%) | 0.0238, 0.0001, 0.0784 | 0.0133 | 0.0001 | 0.0438 | weak |
| 2.199 | 2 | V3 (Br p 87%) | C2 (Cu d 55% and Br p 45%) | 0.0000, 0.0000, 0.0000 | 0.0000 | 0.0000 | 0.0000 | forbidden |
| 2.201 | 2 | V7+8 (Br p 86% and Cu d 10%) | C1 (Cu d 64% and Br p 34%) | 0.0011, 0.0004, 0.0001 | 0.0006 | 0.0002 | 0.0001 | forbidden |
| 2.268 | 2 | V4 (Br p 71% and Cu d 27%) | C2 (Cu d 55% and Br p 45%) | 0.0000, 0.0000, 0.0000 | 0.0000 | 0.0000 | 0.0000 | forbidden |
| 2.277 | 2 | V9 (Br p 96%) | C1 (Cu d 64% and Br p 34%) | 0.0103, 0.0027, 0.0012 | 0.0061 | 0.0016 | 0.0007 | weak |

At (-0.5, 0, 0.5):

| ΔE (eV) | Spin | From | To | r² along x, y, z (Å²) | f along x | f along y | f along z | Kind |
| --- | --- | --- | --- | --- | --- | --- | --- | --- |
| 1.674 | 2 | V1 (Br p 84% and Pb s 13%) | C1 (Cu d 68% and Br p 29%) | 0.0029, 0.0014, 0.0274 | 0.0013 | 0.0006 | 0.0120 | weak |
| 1.752 | 2 | V1 (Br p 84% and Pb s 13%) | C2 (Cu d 66% and Br p 32%) | 0.0000, 0.0000, 0.0000 | 0.0000 | 0.0000 | 0.0000 | forbidden |
| 1.772 | 2 | V2 (Br p 88%) | C1 (Cu d 68% and Br p 29%) | 0.0000, 0.0000, 0.0000 | 0.0000 | 0.0000 | 0.0000 | forbidden |
| 1.840 | 2 | V3 (Br p 79% and Cu d 20%) | C1 (Cu d 68% and Br p 29%) | 0.0002, 0.0158, 0.0001 | 0.0001 | 0.0076 | 0.0001 | weak |
| 1.850 | 2 | V2 (Br p 88%) | C2 (Cu d 66% and Br p 32%) | 0.0048, 0.0272, 0.0011 | 0.0023 | 0.0132 | 0.0005 | weak |
| 1.902 | 2 | V4 (Br p 90%) | C1 (Cu d 68% and Br p 29%) | 0.0000, 0.0000, 0.0000 | 0.0000 | 0.0000 | 0.0000 | forbidden |
| 1.919 | 2 | V3 (Br p 79% and Cu d 20%) | C2 (Cu d 66% and Br p 32%) | 0.0000, 0.0000, 0.0000 | 0.0000 | 0.0000 | 0.0000 | forbidden |
| 1.980 | 2 | V4 (Br p 90%) | C2 (Cu d 66% and Br p 32%) | 0.0136, 0.0035, 0.1032 | 0.0071 | 0.0018 | 0.0537 | allowed |
| 2.022 | 2 | V5 (Br p 98%) | C1 (Cu d 68% and Br p 29%) | 0.0001, 0.0051, 0.0010 | 0.0001 | 0.0027 | 0.0005 | weak |
| 2.085 | 2 | V6 (Br p 81% and Cu d 17%) | C1 (Cu d 68% and Br p 29%) | 0.0000, 0.0000, 0.0000 | 0.0000 | 0.0000 | 0.0000 | forbidden |
| 2.101 | 2 | V5 (Br p 98%) | C2 (Cu d 66% and Br p 32%) | 0.0000, 0.0000, 0.0000 | 0.0000 | 0.0000 | 0.0000 | forbidden |
| 2.143 | 2 | V7 (Br p 85%) | C1 (Cu d 68% and Br p 29%) | 0.0000, 0.0351, 0.0028 | 0.0000 | 0.0197 | 0.0016 | weak |

The lowest transition, at (0.071, 0.5, 0.25), goes from Br p 76% and Pb s 22% to Cu d 68% and Br p 30%. It is forbidden. The lowest allowed one at the points listed lies 0.737 eV higher, at (-0.5, 0, 0.5).

#### The spectrum

These are rows of VASP's imaginary part, every 0.1 eV and then every 0.5, on the 7×5×2 mesh, from just under the gap, before any shift.

```
  frequency dependent IMAGINARY DIELECTRIC FUNCTION (independent particle, no local field effects) density-density
     E(ev)      X         Y         Z
    1.000000    0.000000    0.000001    0.000001
    1.100000    0.000014    0.000033    0.000075
    1.200000    0.000168    0.000346    0.000913
    1.300000    0.000968    0.001596    0.005269
    1.400000    0.002805    0.003926    0.016526
    1.500000    0.007397    0.011352    0.026951
    1.600000    0.020933    0.046333    0.056150
    1.700000    0.055974    0.115383    0.123447
    1.800000    0.110860    0.156888    0.169441
    1.900000    0.140815    0.228922    0.207841
    2.000000    0.190621    0.408250    0.230429
    2.100000    0.305540    0.688905    0.258697
    2.200000    0.634616    1.249580    0.327232
    2.300000    0.891680    1.621727    0.387026
    2.400000    0.811785    1.632222    0.530350
    2.500000    0.709906    1.609797    0.788277
    2.600000    0.779582    1.616305    0.814293
    2.700000    0.911006    1.463258    1.121507
    2.800000    1.007924    1.412850    1.567354
    2.900000    0.723684    1.268609    1.190976
    3.000000    0.562119    1.203533    1.081025
    3.100000    0.419409    1.156624    0.856434
    3.200000    0.330557    1.264772    0.683895
    3.300000    0.272097    1.634698    0.714554
    3.400000    0.225642    1.537714    0.709849
    3.500000    0.276413    1.061509    0.617342
    3.600000    0.378213    1.256160    0.554362
    3.700000    0.573864    1.784814    0.645478
    3.800000    0.621135    1.792985    0.921318
    3.900000    0.727920    1.945624    1.118277
    4.000000    0.873970    1.926551    1.216409
    4.100000    1.051314    1.881602    1.698599
    4.200000    1.458408    1.990946    2.161443
    4.300000    1.455824    2.224172    2.475567
    4.400000    1.689814    2.951225    2.801467
    4.500000    2.401883    4.506676    2.261715
    4.600000    3.023813    5.567122    2.510500
    4.700000    3.818460    5.446071    3.212038
    4.800000    4.737102    5.118078    3.668976
    4.900000    4.922462    4.649747    4.005932
    5.000000    5.300267    4.461425    4.794043
    5.100000    7.558529    5.794694    6.171644
    5.200000    9.299706    5.569986    6.525237
    5.300000    6.892590    4.075330    5.911012
    5.400000    4.475742    3.306012    5.400667
    5.500000    4.220283    2.797941    5.426034
    5.600000    3.460559    2.628629    5.301052
    5.700000    3.358210    2.991683    5.689202
    5.800000    3.441737    3.099419    5.373413
    5.900000    3.082309    2.755213    5.155432
    6.000000    2.527174    2.551326    5.190555
    6.100000    2.571563    2.782670    5.278979
    6.200000    2.722609    2.678370    5.060738
    6.300000    2.750053    2.364683    4.057845
    6.400000    2.995100    2.097934    3.431719
    6.500000    3.157456    1.887959    3.029904
    6.600000    3.170164    1.933493    3.015644
    6.700000    3.506346    2.326806    2.882747
    6.800000    3.502205    2.574156    2.509850
    6.900000    3.516513    2.631134    2.029371
    7.000000    3.279811    2.619833    1.829126
    7.100000    3.097933    3.011631    1.862296
    7.200000    2.913710    3.066230    1.795665
    7.300000    2.764433    3.137051    1.819144
    7.400000    2.348142    3.122356    2.054087
    7.500000    2.192826    3.002618    2.254078
    7.600000    2.280871    3.175185    2.510431
    7.700000    2.466629    3.216266    2.666998
    7.800000    2.598984    3.283052    2.801793
    7.900000    2.729900    3.353842    3.049578
    8.000000    2.539169    3.295273    3.118240
    8.100000    2.182775    3.100813    3.156785
    8.200000    2.095671    3.165167    3.144376
    8.300000    2.273448    3.502856    3.129872
    8.400000    2.192064    3.456018    3.341050
    8.500000    2.164537    3.302704    3.461476
    8.600000    2.290848    3.251269    3.476652
    8.700000    2.347164    3.125962    3.300087
    8.800000    2.461499    2.985152    3.121618
    8.900000    2.560991    3.106759    3.093873
    9.000000    2.736605    3.282320    3.069276
    9.100000    2.975203    3.684858    3.248203
    9.200000    3.155368    4.052391    3.385602
    9.300000    3.379960    4.145199    3.551550
    9.400000    3.734009    4.328660    3.561123
    9.500000    3.995640    4.527361    3.472570
    9.600000    4.222245    4.583225    3.474910
    9.700000    4.418643    4.912256    3.562136
    9.800000    4.383685    5.347044    3.848100
    9.900000    4.058868    5.138840    4.423208
   10.000000    3.862363    5.198137    4.849516
   10.100000    3.822823    5.359479    5.030390
   10.200000    3.986846    5.391363    5.676923
   10.300000    3.904642    5.243362    5.771935
   10.400000    3.849935    5.088512    5.220425
   10.500000    4.094179    4.799382    4.510514
   10.600000    4.383050    4.443642    4.169418
   10.700000    4.112171    3.889036    3.879781
   10.800000    3.304087    3.581232    3.413906
   10.900000    3.266044    3.598332    3.251679
   11.000000    3.288210    3.668975    3.309077
   11.100000    3.374156    3.556253    3.245020
   11.200000    3.463534    3.581736    3.425733
   11.500000    3.415099    3.758882    3.724414
   12.000000    3.032159    2.863614    3.116978
   12.500000    2.356663    2.597993    2.553973
   13.000000    1.924396    1.895239    2.098678
   13.500000    1.863296    1.624811    1.721097
   14.000000    1.764697    1.556012    1.516217
   14.500000    1.659527    1.329283    1.361217
   15.000000    1.377065    1.042766    1.172608
   15.500000    1.164175    0.943453    0.946680
   16.000000    1.035215    0.833879    0.884876
   16.500000    0.917111    0.733629    0.823845
   17.000000    0.870588    0.717388    0.748536
   17.500000    0.832878    0.654259    0.728842
   18.000000    0.736014    0.598894    0.657284
   18.500000    0.735376    0.569784    0.604804
   19.000000    0.642117    0.505664    0.546125
   19.500000    0.649813    0.560433    0.536813
   20.000000    0.593467    0.521053    0.504875
   20.500000    0.628210    0.499356    0.512542
   21.000000    0.609760    0.542741    0.578544
   21.500000    0.513986    0.451074    0.476484
   22.000000    0.417868    0.383403    0.384493
   22.500000    0.308353    0.272861    0.284301
   23.000000    0.286169    0.244942    0.262031
   23.500000    0.259561    0.231283    0.261813
   24.000000    0.240445    0.218642    0.228679
```

Every transition under 30 eV was moved up by the 0.718 eV that brings the gap to HSE06's, with its dipole kept, and ε₁ was found again. That takes the mean static permittivity from 4.36 to 4.02, with principal values from 3.70 to 4.32.

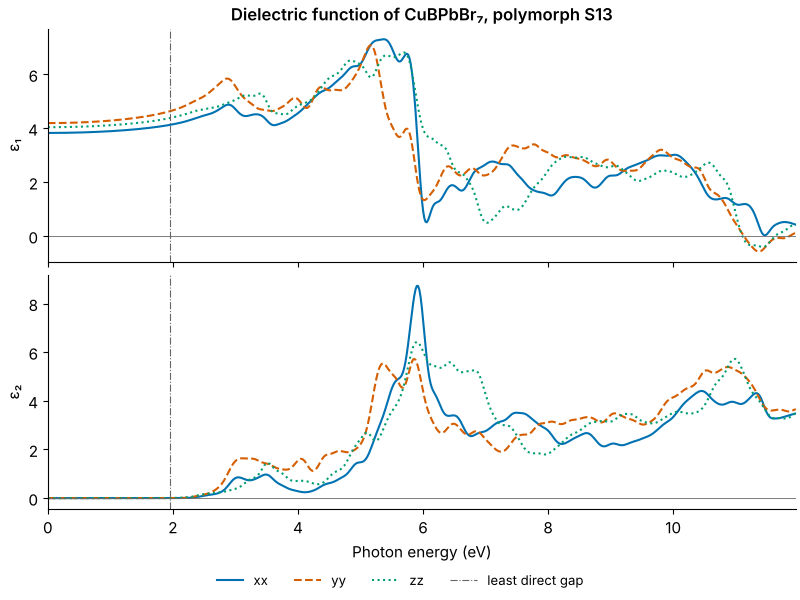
The real (top) and imaginary (bottom) diagonal parts of the dielectric tensor from independent transitions in r²SCAN+rVV10+U, moved up by 0.72 eV to HSE06's gap, smoothed by 0.05 eV.

The table gives the tensor that results, in the axes above, each value as a mean over 0.02 eV. The complex index is n + ik = √ε, the absorption coefficient is α = 4πk/λ, and the reflectance face on is |(√ε − 1)/(√ε + 1)|². In the table n, k and α are those of the mean of the tensor's diagonal, and R is the mean over its three principal polarisations.

| Energy (eV) | ε₁ xx | ε₁ yy | ε₁ zz | ε₁ xy | ε₁ xz | ε₁ yz | ε₂ xx | ε₂ yy | ε₂ zz | ε₂ xy | ε₂ xz | ε₂ yz | n | k | α (1/µm) | R (%) |
| --- | --- | --- | --- | --- | --- | --- | --- | --- | --- | --- | --- | --- | --- | --- | --- | --- |
| 0.0 | 3.82 | 4.19 | 4.04 | 0.25 | -0.02 | -0.02 | 0.00 | 0.00 | 0.00 | 0.00 | 0.00 | 0.00 | 2.004 | 0.000 | 0.00 | 11.2 |
| 0.5 | 3.84 | 4.21 | 4.05 | 0.25 | -0.02 | -0.02 | 0.00 | 0.00 | 0.00 | 0.00 | 0.00 | 0.00 | 2.009 | 0.000 | 0.00 | 11.2 |
| 1.0 | 3.89 | 4.28 | 4.11 | 0.27 | -0.03 | -0.02 | 0.00 | 0.00 | 0.00 | 0.00 | 0.00 | 0.00 | 2.023 | 0.000 | 0.00 | 11.4 |
| 1.1 | 3.90 | 4.30 | 4.13 | 0.27 | -0.03 | -0.02 | 0.00 | 0.00 | 0.00 | 0.00 | 0.00 | 0.00 | 2.027 | 0.000 | 0.00 | 11.5 |
| 1.2 | 3.92 | 4.33 | 4.14 | 0.28 | -0.04 | -0.02 | 0.00 | 0.00 | 0.00 | 0.00 | 0.00 | 0.00 | 2.032 | 0.000 | 0.00 | 11.6 |
| 1.3 | 3.94 | 4.35 | 4.16 | 0.28 | -0.04 | -0.02 | 0.00 | 0.00 | 0.00 | 0.00 | 0.00 | 0.00 | 2.037 | 0.000 | 0.00 | 11.6 |
| 1.4 | 3.96 | 4.38 | 4.19 | 0.29 | -0.04 | -0.02 | 0.00 | 0.00 | 0.00 | 0.00 | 0.00 | 0.00 | 2.043 | 0.000 | 0.00 | 11.7 |
| 1.5 | 3.98 | 4.41 | 4.21 | 0.30 | -0.05 | -0.02 | 0.00 | 0.00 | 0.00 | 0.00 | 0.00 | 0.00 | 2.050 | 0.000 | 0.00 | 11.8 |
| 1.6 | 4.01 | 4.45 | 4.24 | 0.30 | -0.05 | -0.02 | 0.00 | 0.00 | 0.00 | 0.00 | 0.00 | 0.00 | 2.057 | 0.000 | 0.00 | 11.9 |
| 1.7 | 4.03 | 4.49 | 4.27 | 0.31 | -0.06 | -0.02 | 0.00 | 0.00 | 0.00 | 0.00 | 0.00 | 0.00 | 2.066 | 0.000 | 0.00 | 12.1 |
| 1.8 | 4.07 | 4.54 | 4.31 | 0.33 | -0.06 | -0.02 | 0.00 | 0.00 | 0.00 | 0.00 | 0.00 | 0.00 | 2.075 | 0.000 | 0.00 | 12.2 |
| 1.9 | 4.10 | 4.60 | 4.35 | 0.34 | -0.07 | -0.02 | 0.00 | 0.00 | 0.00 | 0.00 | 0.00 | 0.00 | 2.086 | 0.000 | 0.00 | 12.4 |
| 2.0 | 4.14 | 4.66 | 4.40 | 0.36 | -0.08 | -0.02 | 0.00 | 0.00 | 0.00 | 0.00 | 0.00 | 0.00 | 2.098 | 0.000 | 0.01 | 12.5 |
| 2.1 | 4.19 | 4.74 | 4.46 | 0.38 | -0.10 | -0.02 | 0.00 | 0.00 | 0.01 | 0.00 | 0.00 | 0.00 | 2.112 | 0.002 | 0.03 | 12.7 |
| 2.2 | 4.25 | 4.83 | 4.52 | 0.40 | -0.11 | -0.03 | 0.01 | 0.01 | 0.02 | 0.00 | -0.01 | -0.01 | 2.129 | 0.003 | 0.07 | 13.0 |
| 2.3 | 4.32 | 4.96 | 4.60 | 0.43 | -0.13 | -0.04 | 0.02 | 0.04 | 0.05 | 0.01 | -0.01 | -0.02 | 2.150 | 0.008 | 0.19 | 13.3 |
| 2.4 | 4.40 | 5.07 | 4.66 | 0.46 | -0.16 | -0.02 | 0.05 | 0.10 | 0.11 | 0.02 | -0.03 | -0.06 | 2.171 | 0.020 | 0.49 | 13.6 |
| 2.5 | 4.47 | 5.18 | 4.70 | 0.51 | -0.18 | 0.04 | 0.10 | 0.15 | 0.16 | 0.01 | -0.05 | -0.06 | 2.188 | 0.031 | 0.79 | 13.8 |
| 2.6 | 4.53 | 5.36 | 4.74 | 0.59 | -0.20 | 0.07 | 0.14 | 0.21 | 0.20 | 0.02 | -0.09 | -0.03 | 2.209 | 0.042 | 1.10 | 14.1 |
| 2.7 | 4.64 | 5.56 | 4.79 | 0.73 | -0.20 | 0.07 | 0.18 | 0.37 | 0.23 | 0.04 | -0.12 | 0.04 | 2.236 | 0.058 | 1.58 | 14.5 |
| 2.8 | 4.79 | 5.78 | 4.87 | 0.92 | -0.23 | 0.02 | 0.28 | 0.62 | 0.25 | 0.22 | -0.15 | 0.03 | 2.271 | 0.084 | 2.37 | 15.0 |
| 2.9 | 4.92 | 5.88 | 4.96 | 0.99 | -0.25 | 0.03 | 0.56 | 1.13 | 0.32 | 0.60 | -0.22 | 0.02 | 2.297 | 0.146 | 4.30 | 15.5 |
| 3.0 | 4.71 | 5.56 | 5.05 | 0.70 | -0.20 | 0.05 | 0.87 | 1.57 | 0.38 | 0.95 | -0.29 | 0.00 | 2.269 | 0.207 | 6.29 | 15.5 |
| 3.1 | 4.46 | 5.19 | 5.19 | 0.32 | -0.19 | 0.11 | 0.84 | 1.65 | 0.49 | 0.97 | -0.31 | 0.01 | 2.236 | 0.222 | 6.98 | 15.3 |
| 3.2 | 4.45 | 5.00 | 5.23 | 0.18 | -0.17 | 0.13 | 0.71 | 1.62 | 0.74 | 0.81 | -0.37 | 0.10 | 2.224 | 0.230 | 7.47 | 15.1 |
| 3.3 | 4.53 | 4.82 | 5.16 | 0.12 | -0.16 | 0.06 | 0.76 | 1.64 | 0.82 | 0.86 | -0.40 | 0.10 | 2.213 | 0.243 | 8.11 | 15.1 |
| 3.4 | 4.51 | 4.68 | 5.36 | -0.11 | -0.22 | 0.16 | 0.89 | 1.48 | 1.04 | 0.82 | -0.55 | 0.12 | 2.217 | 0.256 | 8.82 | 15.2 |
| 3.5 | 4.30 | 4.68 | 4.99 | -0.20 | 0.06 | 0.10 | 1.02 | 1.43 | 1.55 | 0.69 | -0.84 | 0.27 | 2.180 | 0.306 | 10.85 | 15.0 |
| 3.6 | 4.07 | 4.61 | 4.52 | -0.29 | 0.42 | 0.03 | 0.78 | 1.31 | 1.25 | 0.59 | -0.61 | 0.26 | 2.114 | 0.263 | 9.60 | 13.8 |
| 3.7 | 4.17 | 4.74 | 4.57 | -0.33 | 0.41 | 0.00 | 0.58 | 1.20 | 1.08 | 0.46 | -0.45 | 0.34 | 2.131 | 0.223 | 8.38 | 13.8 |
| 3.8 | 4.23 | 4.85 | 4.47 | -0.35 | 0.47 | -0.17 | 0.45 | 1.16 | 0.91 | 0.38 | -0.34 | 0.37 | 2.134 | 0.197 | 7.59 | 13.6 |
| 3.9 | 4.40 | 5.11 | 4.66 | -0.38 | 0.43 | -0.28 | 0.34 | 1.22 | 0.69 | 0.27 | -0.25 | 0.26 | 2.180 | 0.171 | 6.77 | 14.1 |
| 4.0 | 4.55 | 5.13 | 4.84 | -0.37 | 0.43 | -0.32 | 0.28 | 1.60 | 0.71 | 0.17 | -0.20 | 0.12 | 2.209 | 0.196 | 7.94 | 14.6 |
| 4.1 | 4.76 | 4.73 | 4.93 | -0.35 | 0.41 | -0.21 | 0.23 | 1.62 | 0.72 | 0.03 | -0.14 | 0.02 | 2.201 | 0.194 | 8.07 | 14.5 |
| 4.2 | 5.00 | 4.81 | 5.01 | -0.27 | 0.38 | -0.15 | 0.27 | 1.09 | 0.64 | -0.05 | -0.09 | 0.07 | 2.228 | 0.150 | 6.37 | 14.7 |
| 4.3 | 5.23 | 5.46 | 5.26 | -0.20 | 0.33 | -0.18 | 0.36 | 1.17 | 0.56 | -0.15 | -0.07 | 0.07 | 2.310 | 0.150 | 6.56 | 15.9 |
| 4.4 | 5.39 | 5.57 | 5.60 | -0.04 | 0.31 | -0.10 | 0.54 | 1.73 | 0.61 | -0.18 | -0.08 | 0.02 | 2.358 | 0.203 | 9.07 | 16.8 |
| 4.5 | 5.48 | 5.36 | 5.89 | 0.00 | 0.29 | -0.06 | 0.61 | 1.79 | 0.87 | -0.12 | -0.11 | 0.21 | 2.373 | 0.230 | 10.48 | 17.1 |
| 4.6 | 5.71 | 5.46 | 5.97 | 0.07 | 0.36 | -0.28 | 0.69 | 1.91 | 1.11 | -0.26 | -0.13 | 0.20 | 2.403 | 0.257 | 12.00 | 17.6 |
| 4.7 | 5.89 | 5.38 | 6.18 | 0.37 | 0.36 | -0.27 | 0.85 | 1.94 | 1.18 | -0.16 | -0.03 | 0.05 | 2.427 | 0.273 | 12.99 | 17.9 |
| 4.8 | 6.17 | 5.56 | 6.54 | 0.37 | 0.26 | -0.20 | 1.00 | 1.86 | 1.57 | 0.13 | -0.06 | 0.03 | 2.485 | 0.297 | 14.46 | 18.8 |
| 4.9 | 6.32 | 5.89 | 6.48 | 0.20 | 0.29 | -0.10 | 1.41 | 1.96 | 2.12 | 0.23 | -0.24 | 0.07 | 2.522 | 0.363 | 18.02 | 19.6 |
| 5.0 | 6.31 | 6.30 | 6.40 | 0.08 | 0.64 | -0.04 | 1.46 | 2.17 | 2.42 | 0.19 | -0.26 | 0.24 | 2.548 | 0.395 | 20.04 | 20.1 |
| 5.1 | 6.83 | 6.93 | 6.05 | 0.02 | 0.70 | -0.26 | 1.60 | 2.74 | 2.81 | 0.10 | 0.21 | 0.53 | 2.610 | 0.457 | 23.60 | 21.2 |
| 5.2 | 7.25 | 7.20 | 5.80 | 0.02 | 0.36 | -0.72 | 2.27 | 4.20 | 2.36 | -0.06 | 0.24 | 0.45 | 2.656 | 0.554 | 29.18 | 22.3 |
| 5.3 | 7.26 | 6.06 | 6.50 | 0.26 | 0.32 | -0.96 | 2.96 | 5.51 | 2.41 | -0.21 | 0.12 | 0.03 | 2.659 | 0.682 | 36.62 | 23.6 |
| 5.4 | 7.35 | 4.63 | 6.75 | 0.57 | 0.37 | -0.84 | 3.65 | 5.53 | 3.08 | -0.01 | 0.04 | -0.41 | 2.618 | 0.780 | 42.72 | 24.1 |
| 5.5 | 7.03 | 4.12 | 6.62 | 0.46 | 0.47 | -0.42 | 4.57 | 5.09 | 3.59 | 0.39 | 0.06 | -0.72 | 2.579 | 0.855 | 47.67 | 24.1 |
| 5.6 | 6.36 | 3.55 | 6.67 | 0.13 | 0.66 | 0.17 | 4.93 | 4.83 | 3.90 | 0.22 | 0.16 | -0.38 | 2.519 | 0.904 | 51.31 | 24.1 |
| 5.7 | 6.71 | 3.95 | 6.89 | 0.53 | 0.56 | -0.13 | 5.11 | 4.35 | 4.63 | -0.03 | 0.59 | 0.24 | 2.584 | 0.908 | 52.47 | 24.5 |
| 5.8 | 6.76 | 3.93 | 6.48 | 0.87 | 0.11 | -0.62 | 7.14 | 5.57 | 5.93 | 0.61 | 0.55 | -0.02 | 2.662 | 1.167 | 68.59 | 28.0 |
| 5.9 | 4.15 | 2.06 | 4.99 | 0.27 | 0.14 | -0.41 | 9.21 | 5.80 | 6.57 | 1.19 | 0.27 | -0.32 | 2.432 | 1.478 | 88.40 | 30.2 |
| 6.0 | 0.39 | 1.20 | 3.87 | -0.43 | 0.21 | -0.36 | 7.52 | 4.32 | 6.05 | 0.90 | 0.27 | -0.09 | 2.006 | 1.486 | 90.35 | 28.9 |
| 6.1 | 0.71 | 1.50 | 3.65 | -0.48 | 0.33 | -0.62 | 4.60 | 3.41 | 5.44 | 0.41 | 0.40 | -0.13 | 1.850 | 1.212 | 74.93 | 23.7 |
| 6.2 | 1.29 | 1.77 | 3.52 | -0.37 | -0.01 | -0.75 | 4.32 | 2.90 | 5.46 | 0.20 | 0.67 | -0.34 | 1.865 | 1.134 | 71.24 | 21.5 |
| 6.3 | 1.33 | 2.33 | 3.36 | -0.24 | -0.34 | -0.82 | 3.58 | 2.59 | 5.27 | 0.13 | 0.20 | -0.70 | 1.846 | 1.033 | 65.96 | 19.5 |
| 6.4 | 1.85 | 2.67 | 3.15 | -0.22 | 0.03 | -0.50 | 3.35 | 2.92 | 5.65 | 0.13 | -0.10 | -1.08 | 1.908 | 1.041 | 67.53 | 19.5 |
| 6.5 | 1.91 | 2.41 | 2.42 | -0.24 | 0.24 | -0.09 | 3.44 | 3.12 | 5.44 | 0.00 | 0.07 | -1.11 | 1.848 | 1.082 | 71.27 | 19.9 |
| 6.6 | 1.62 | 2.19 | 2.38 | -0.04 | 0.27 | 0.21 | 3.20 | 2.83 | 5.11 | -0.14 | 0.21 | -0.94 | 1.777 | 1.045 | 69.93 | 18.9 |
| 6.7 | 1.84 | 2.40 | 2.12 | 0.15 | 0.14 | 0.32 | 2.59 | 2.56 | 5.24 | 0.02 | 0.32 | -0.72 | 1.758 | 0.985 | 66.88 | 17.6 |
| 6.8 | 2.36 | 2.58 | 1.80 | 0.06 | 0.07 | 0.26 | 2.53 | 2.73 | 5.24 | 0.17 | 0.24 | -0.61 | 1.790 | 0.978 | 67.42 | 17.9 |
| 6.9 | 2.52 | 2.28 | 0.91 | -0.01 | 0.06 | 0.34 | 2.72 | 2.75 | 5.19 | 0.15 | 0.18 | -0.62 | 1.723 | 1.031 | 72.11 | 18.9 |
| 7.0 | 2.66 | 2.24 | 0.42 | -0.07 | 0.17 | 0.45 | 2.73 | 2.41 | 4.21 | 0.12 | 0.12 | -0.51 | 1.636 | 0.952 | 67.53 | 17.9 |
| 7.1 | 2.79 | 2.34 | 0.59 | -0.05 | 0.26 | 0.42 | 2.95 | 2.15 | 3.52 | -0.03 | 0.26 | -0.33 | 1.636 | 0.878 | 63.18 | 16.7 |
| 7.2 | 2.71 | 2.64 | 0.84 | 0.11 | 0.13 | 0.35 | 3.14 | 1.91 | 3.08 | -0.04 | 0.34 | -0.32 | 1.653 | 0.820 | 59.81 | 15.5 |
| 7.3 | 2.65 | 3.07 | 1.16 | 0.15 | 0.13 | 0.37 | 3.16 | 1.90 | 2.99 | 0.04 | 0.28 | -0.33 | 1.707 | 0.786 | 58.16 | 15.2 |
| 7.4 | 2.64 | 3.40 | 1.03 | 0.20 | 0.09 | 0.44 | 3.44 | 2.24 | 2.96 | 0.09 | 0.39 | -0.30 | 1.743 | 0.827 | 62.00 | 16.4 |
| 7.5 | 2.28 | 3.32 | 0.93 | 0.10 | -0.03 | 0.52 | 3.52 | 2.55 | 2.59 | 0.20 | 0.27 | -0.19 | 1.702 | 0.848 | 64.47 | 16.4 |
| 7.6 | 2.08 | 3.23 | 1.10 | 0.00 | 0.08 | 0.49 | 3.51 | 2.63 | 2.10 | 0.10 | 0.21 | 0.03 | 1.676 | 0.819 | 63.07 | 15.2 |
| 7.7 | 1.76 | 3.32 | 1.54 | 0.06 | 0.13 | 0.25 | 3.35 | 2.59 | 1.84 | -0.11 | 0.28 | 0.10 | 1.675 | 0.774 | 60.38 | 14.0 |
| 7.8 | 1.66 | 3.45 | 1.90 | 0.36 | 0.12 | 0.17 | 3.14 | 2.94 | 1.85 | -0.09 | 0.39 | -0.04 | 1.712 | 0.773 | 61.07 | 14.3 |
| 7.9 | 1.62 | 3.16 | 2.08 | 0.40 | -0.01 | 0.23 | 2.92 | 3.08 | 1.82 | 0.13 | 0.42 | -0.08 | 1.696 | 0.769 | 61.56 | 14.0 |
| 8.0 | 1.52 | 3.12 | 2.45 | 0.40 | -0.08 | 0.25 | 2.82 | 3.12 | 1.79 | 0.22 | 0.34 | -0.01 | 1.712 | 0.752 | 60.95 | 14.0 |
| 8.1 | 1.50 | 2.92 | 2.73 | 0.32 | -0.05 | 0.16 | 2.42 | 3.15 | 2.02 | 0.33 | 0.25 | 0.01 | 1.711 | 0.739 | 60.65 | 13.6 |
| 8.2 | 1.84 | 2.93 | 2.88 | 0.28 | 0.08 | 0.13 | 2.19 | 3.00 | 2.21 | 0.27 | 0.27 | 0.00 | 1.746 | 0.707 | 58.75 | 13.2 |
| 8.3 | 2.12 | 3.03 | 2.96 | 0.36 | 0.10 | 0.06 | 2.28 | 3.13 | 2.48 | 0.29 | 0.42 | -0.04 | 1.799 | 0.731 | 61.52 | 13.9 |
| 8.4 | 2.20 | 2.90 | 2.90 | 0.47 | -0.02 | 0.06 | 2.45 | 3.23 | 2.65 | 0.38 | 0.56 | -0.14 | 1.805 | 0.769 | 65.46 | 14.5 |
| 8.5 | 2.19 | 2.88 | 2.92 | 0.45 | -0.24 | 0.11 | 2.56 | 3.25 | 2.75 | 0.68 | 0.53 | -0.19 | 1.812 | 0.788 | 67.85 | 14.9 |
| 8.6 | 2.08 | 2.78 | 2.93 | 0.16 | -0.29 | 0.18 | 2.70 | 3.34 | 2.99 | 0.81 | 0.40 | -0.23 | 1.812 | 0.830 | 72.35 | 15.6 |
| 8.7 | 1.79 | 2.62 | 2.75 | -0.07 | -0.32 | 0.34 | 2.59 | 3.32 | 3.11 | 0.72 | 0.34 | -0.17 | 1.765 | 0.853 | 75.20 | 15.7 |
| 8.8 | 1.80 | 2.56 | 2.66 | -0.12 | -0.30 | 0.25 | 2.24 | 3.14 | 3.16 | 0.55 | 0.24 | 0.03 | 1.736 | 0.820 | 73.15 | 14.8 |
| 8.9 | 2.11 | 2.82 | 2.55 | 0.00 | -0.20 | 0.10 | 2.08 | 3.09 | 3.17 | 0.49 | 0.28 | -0.12 | 1.765 | 0.788 | 71.10 | 14.5 |
| 9.0 | 2.27 | 2.82 | 2.56 | -0.03 | -0.31 | 0.24 | 2.25 | 3.47 | 3.12 | 0.72 | 0.42 | -0.19 | 1.795 | 0.821 | 74.93 | 15.4 |
| 9.1 | 2.23 | 2.52 | 2.65 | -0.33 | -0.51 | 0.31 | 2.22 | 3.49 | 3.28 | 0.62 | 0.31 | -0.17 | 1.781 | 0.841 | 77.59 | 15.9 |
| 9.2 | 2.41 | 2.40 | 2.43 | -0.30 | -0.54 | 0.46 | 2.15 | 3.34 | 3.47 | 0.42 | 0.12 | -0.07 | 1.769 | 0.845 | 78.78 | 15.8 |
| 9.3 | 2.56 | 2.43 | 2.27 | -0.21 | -0.48 | 0.35 | 2.27 | 3.25 | 3.48 | 0.37 | -0.01 | 0.17 | 1.772 | 0.847 | 79.82 | 15.7 |
| 9.4 | 2.63 | 2.41 | 2.03 | -0.16 | -0.38 | 0.12 | 2.34 | 3.17 | 3.37 | 0.41 | -0.04 | 0.11 | 1.752 | 0.844 | 80.45 | 15.6 |
| 9.5 | 2.74 | 2.58 | 2.07 | -0.19 | -0.42 | 0.11 | 2.44 | 2.99 | 3.14 | 0.50 | -0.05 | -0.11 | 1.766 | 0.810 | 77.95 | 15.2 |
| 9.6 | 2.82 | 2.86 | 2.15 | -0.32 | -0.36 | 0.32 | 2.54 | 3.08 | 3.10 | 0.50 | -0.19 | -0.17 | 1.804 | 0.805 | 78.36 | 15.5 |
| 9.7 | 2.96 | 3.05 | 2.29 | -0.37 | -0.23 | 0.44 | 2.70 | 3.24 | 3.05 | 0.44 | -0.22 | -0.06 | 1.850 | 0.809 | 79.57 | 15.9 |
| 9.8 | 3.01 | 3.25 | 2.43 | -0.45 | -0.13 | 0.47 | 2.94 | 3.59 | 3.20 | 0.39 | -0.14 | 0.07 | 1.903 | 0.852 | 84.64 | 17.0 |
| 9.9 | 2.96 | 3.09 | 2.42 | -0.51 | -0.23 | 0.47 | 3.13 | 4.02 | 3.37 | 0.24 | -0.07 | 0.16 | 1.914 | 0.916 | 91.90 | 18.1 |
| 10.0 | 3.03 | 2.88 | 2.37 | -0.41 | -0.27 | 0.46 | 3.31 | 4.14 | 3.52 | 0.09 | -0.20 | 0.28 | 1.915 | 0.954 | 96.70 | 18.6 |
| 10.1 | 2.99 | 2.84 | 2.21 | -0.32 | -0.18 | 0.42 | 3.67 | 4.29 | 3.57 | 0.06 | -0.29 | 0.46 | 1.919 | 1.002 | 102.53 | 19.4 |
| 10.2 | 2.76 | 2.66 | 2.18 | -0.16 | -0.06 | 0.16 | 3.97 | 4.51 | 3.49 | 0.03 | -0.34 | 0.58 | 1.905 | 1.047 | 108.20 | 19.9 |
| 10.3 | 2.52 | 2.53 | 2.28 | -0.06 | 0.05 | -0.06 | 4.18 | 4.57 | 3.47 | 0.16 | -0.32 | 0.48 | 1.896 | 1.074 | 112.07 | 20.4 |
| 10.4 | 2.19 | 2.57 | 2.43 | -0.01 | 0.19 | -0.12 | 4.39 | 4.82 | 3.54 | 0.26 | -0.32 | 0.27 | 1.907 | 1.115 | 117.51 | 21.3 |
| 10.5 | 1.69 | 2.16 | 2.68 | -0.06 | 0.38 | -0.02 | 4.42 | 5.32 | 3.77 | 0.58 | -0.16 | 0.29 | 1.894 | 1.188 | 126.44 | 22.6 |
| 10.6 | 1.37 | 1.64 | 2.76 | -0.48 | 0.39 | -0.22 | 4.11 | 5.16 | 4.31 | 0.58 | 0.13 | 0.31 | 1.849 | 1.224 | 131.47 | 23.4 |
| 10.7 | 1.34 | 1.57 | 2.39 | -0.57 | 0.18 | -0.26 | 3.89 | 5.16 | 4.81 | 0.34 | 0.27 | 0.00 | 1.833 | 1.261 | 136.72 | 23.9 |
| 10.8 | 1.42 | 1.31 | 2.15 | -0.54 | 0.10 | -0.01 | 3.82 | 5.34 | 4.98 | 0.25 | 0.27 | -0.05 | 1.818 | 1.296 | 141.88 | 24.4 |
| 10.9 | 1.39 | 0.84 | 1.81 | -0.60 | -0.05 | -0.02 | 3.96 | 5.42 | 5.57 | 0.21 | 0.34 | 0.02 | 1.804 | 1.381 | 152.58 | 26.1 |
| 11.0 | 1.15 | 0.47 | 0.81 | -0.64 | -0.23 | 0.08 | 3.94 | 5.26 | 5.80 | 0.08 | 0.26 | -0.08 | 1.713 | 1.459 | 162.62 | 27.7 |
| 11.1 | 1.18 | 0.11 | -0.03 | -0.69 | -0.35 | 0.25 | 3.83 | 5.13 | 5.35 | -0.04 | 0.09 | 0.05 | 1.613 | 1.479 | 166.36 | 28.5 |
| 11.2 | 1.19 | -0.24 | -0.37 | -0.64 | -0.31 | 0.21 | 4.04 | 4.86 | 4.64 | -0.30 | -0.15 | 0.26 | 1.535 | 1.470 | 166.89 | 29.0 |
| 11.3 | 0.88 | -0.52 | -0.33 | -0.40 | -0.14 | 0.04 | 4.34 | 4.51 | 4.21 | -0.48 | -0.32 | 0.38 | 1.477 | 1.473 | 168.75 | 29.3 |
| 11.4 | 0.12 | -0.61 | -0.41 | -0.08 | 0.19 | -0.18 | 4.24 | 3.97 | 3.94 | -0.45 | -0.33 | 0.31 | 1.371 | 1.477 | 170.63 | 29.7 |
| 11.5 | 0.00 | -0.33 | -0.38 | 0.07 | 0.33 | -0.19 | 3.39 | 3.61 | 3.48 | -0.28 | -0.02 | 0.13 | 1.278 | 1.367 | 159.35 | 27.6 |
| 11.6 | 0.39 | -0.09 | -0.05 | 0.19 | 0.16 | -0.14 | 3.27 | 3.59 | 3.26 | -0.11 | 0.12 | 0.09 | 1.314 | 1.283 | 150.81 | 25.0 |
| 11.7 | 0.49 | -0.07 | 0.11 | 0.10 | 0.13 | -0.13 | 3.28 | 3.66 | 3.31 | 0.16 | 0.05 | 0.12 | 1.342 | 1.273 | 150.93 | 24.5 |
| 11.8 | 0.52 | -0.10 | 0.21 | -0.06 | 0.19 | -0.25 | 3.37 | 3.57 | 3.25 | 0.14 | 0.10 | 0.05 | 1.344 | 1.263 | 151.07 | 24.3 |
| 11.9 | 0.48 | 0.07 | 0.42 | -0.04 | 0.21 | -0.21 | 3.44 | 3.56 | 3.37 | 0.15 | 0.18 | -0.13 | 1.377 | 1.255 | 151.41 | 23.9 |
| 12.0 | 0.31 | 0.09 | 0.34 | -0.12 | 0.15 | -0.04 | 3.49 | 3.85 | 3.69 | 0.21 | 0.31 | -0.21 | 1.403 | 1.311 | 159.50 | 25.1 |
| 12.5 | -0.25 | -0.97 | -0.68 | -0.40 | -0.30 | 0.07 | 3.04 | 3.22 | 3.21 | -0.07 | 0.17 | 0.19 | 1.137 | 1.388 | 175.90 | 30.1 |
| 13.0 | -0.59 | -0.98 | -0.81 | -0.16 | -0.32 | -0.17 | 2.58 | 2.94 | 2.66 | 0.12 | 0.19 | 0.10 | 1.011 | 1.348 | 177.58 | 30.8 |
| 13.5 | -0.37 | -1.13 | -0.83 | -0.27 | -0.25 | 0.00 | 1.94 | 2.04 | 2.18 | -0.10 | -0.09 | -0.03 | 0.843 | 1.219 | 166.76 | 31.3 |
| 14.0 | -0.30 | -0.79 | -0.74 | -0.14 | -0.14 | -0.03 | 2.01 | 1.73 | 1.90 | -0.14 | -0.20 | 0.03 | 0.826 | 1.138 | 161.45 | 29.3 |
| 14.5 | -0.20 | -0.68 | -0.63 | -0.16 | -0.07 | -0.02 | 1.81 | 1.60 | 1.61 | -0.11 | -0.14 | -0.05 | 0.788 | 1.061 | 155.96 | 27.8 |
| 15.0 | -0.29 | -0.65 | -0.57 | -0.14 | -0.07 | -0.03 | 1.65 | 1.36 | 1.39 | -0.11 | -0.13 | -0.02 | 0.724 | 1.013 | 154.05 | 28.4 |
| 15.5 | -0.37 | -0.64 | -0.50 | -0.03 | -0.02 | -0.01 | 1.42 | 1.14 | 1.25 | -0.11 | -0.10 | -0.01 | 0.657 | 0.968 | 152.09 | 29.2 |
| 16.0 | -0.27 | -0.41 | -0.44 | -0.04 | 0.00 | 0.01 | 1.30 | 1.01 | 1.02 | -0.09 | -0.08 | 0.00 | 0.631 | 0.879 | 142.59 | 27.0 |
| 16.5 | -0.29 | -0.35 | -0.30 | -0.03 | 0.01 | -0.02 | 1.12 | 0.89 | 1.02 | -0.07 | -0.11 | 0.00 | 0.612 | 0.828 | 138.44 | 25.8 |
| 17.0 | -0.17 | -0.22 | -0.23 | -0.08 | 0.02 | 0.03 | 0.97 | 0.74 | 0.83 | -0.05 | -0.05 | -0.02 | 0.576 | 0.733 | 126.37 | 24.1 |
| 17.5 | -0.06 | -0.08 | -0.10 | -0.06 | 0.02 | 0.03 | 0.87 | 0.76 | 0.78 | -0.11 | -0.02 | 0.00 | 0.603 | 0.666 | 118.17 | 20.3 |
| 18.0 | -0.02 | -0.08 | -0.06 | -0.04 | 0.01 | 0.01 | 0.83 | 0.69 | 0.71 | -0.09 | -0.04 | 0.02 | 0.589 | 0.633 | 115.46 | 19.8 |
| 18.5 | 0.01 | -0.01 | -0.03 | -0.02 | 0.03 | 0.00 | 0.80 | 0.66 | 0.68 | -0.11 | -0.02 | 0.01 | 0.593 | 0.600 | 112.52 | 18.4 |
| 19.0 | 0.08 | 0.03 | 0.02 | 0.01 | 0.00 | 0.01 | 0.76 | 0.58 | 0.61 | -0.07 | -0.01 | 0.01 | 0.590 | 0.551 | 106.15 | 16.9 |
| 19.5 | 0.05 | 0.07 | 0.06 | 0.02 | 0.04 | 0.00 | 0.71 | 0.53 | 0.57 | -0.05 | -0.03 | 0.01 | 0.577 | 0.522 | 103.22 | 16.4 |
| 20.0 | 0.15 | 0.17 | 0.14 | 0.01 | 0.01 | -0.01 | 0.60 | 0.50 | 0.50 | -0.05 | -0.02 | 0.01 | 0.596 | 0.446 | 90.43 | 13.2 |
| 20.5 | 0.18 | 0.19 | 0.19 | 0.00 | 0.03 | 0.00 | 0.62 | 0.52 | 0.53 | -0.06 | -0.01 | 0.01 | 0.620 | 0.447 | 92.95 | 12.2 |
| 21.0 | 0.20 | 0.24 | 0.23 | 0.00 | 0.03 | 0.00 | 0.62 | 0.54 | 0.52 | -0.05 | -0.01 | 0.01 | 0.644 | 0.437 | 93.10 | 11.0 |
| 21.5 | 0.10 | 0.20 | 0.25 | -0.02 | 0.02 | -0.01 | 0.68 | 0.63 | 0.56 | -0.04 | 0.01 | 0.02 | 0.646 | 0.483 | 105.35 | 12.2 |
| 22.0 | 0.10 | 0.18 | 0.19 | 0.03 | 0.00 | -0.02 | 0.57 | 0.53 | 0.53 | -0.05 | 0.01 | 0.01 | 0.600 | 0.452 | 100.74 | 13.2 |
| 22.5 | 0.05 | 0.12 | 0.09 | 0.02 | 0.00 | -0.01 | 0.49 | 0.43 | 0.46 | -0.04 | -0.01 | -0.01 | 0.529 | 0.436 | 99.48 | 16.3 |
| 23.0 | 0.11 | 0.15 | 0.15 | 0.02 | 0.01 | -0.02 | 0.32 | 0.30 | 0.30 | -0.03 | -0.01 | 0.00 | 0.486 | 0.315 | 73.50 | 15.7 |
| 23.5 | 0.20 | 0.22 | 0.23 | 0.02 | 0.01 | -0.01 | 0.29 | 0.26 | 0.27 | -0.02 | 0.00 | 0.00 | 0.532 | 0.256 | 60.98 | 11.8 |
| 24.0 | 0.25 | 0.27 | 0.28 | 0.02 | 0.01 | -0.01 | 0.26 | 0.24 | 0.26 | -0.02 | 0.00 | 0.00 | 0.564 | 0.225 | 54.68 | 9.7 |
| 24.5 | 0.28 | 0.32 | 0.30 | 0.02 | 0.00 | -0.01 | 0.24 | 0.22 | 0.24 | -0.01 | 0.00 | 0.00 | 0.584 | 0.201 | 49.96 | 8.4 |
| 25.0 | 0.32 | 0.34 | 0.34 | 0.02 | 0.01 | 0.00 | 0.23 | 0.22 | 0.23 | -0.01 | 0.00 | 0.00 | 0.606 | 0.184 | 46.64 | 7.3 |

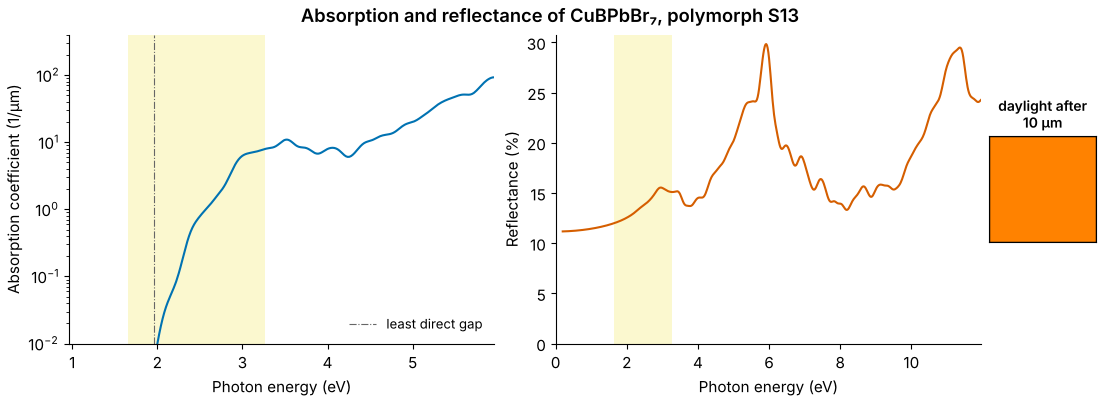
The absorption coefficient of the mean permittivity (left), and the reflectance face on as a mean over polarisations, smoothed by 0.05 eV (middle), moved up by 0.72 eV to HSE06's gap. Yellow marks the visible range. The square is the colour of daylight after 10 µm of the crystal, with no loss to reflection.

Daylight that has passed 10 µm of the crystal has the CIELAB coordinates L* 69, a* 46, b* 117, which is orange. With no shift it has L* 0, a* 0, b* 0, which is black. Daylight and the eye are the CIE's standards, D65 and the observer of 1931.

These are the most prominent peaks of the mean ε₂ between bands below 12 eV, after smoothing by 0.1 eV. The shares are those of the transitions within 0.25 eV of each, by the shells on which they start and end.

| Energy (eV) | ε₂ | Largest shares |
| --- | --- | --- |
| 3.48 | 1.19 | Br p → Cu d 56% and Br p → Br p 32% |
| 5.90 | 6.35 | Br p → Pb p 36%, Br p → Br p 24% and Br p → B p 16% |
| 10.96 | 4.91 | Br p → Br d 25% and Br p → Br p 22% |

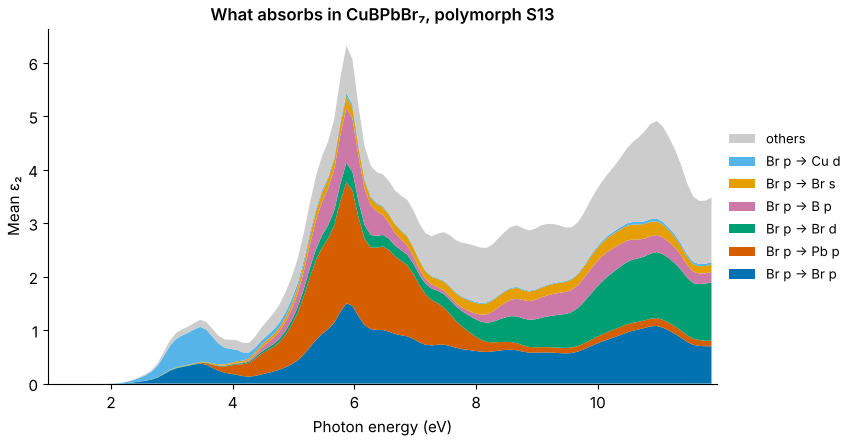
The mean ε₂, moved up by 0.72 eV to HSE06's gap, smoothed by 0.1 eV and split by the shells on which its transitions start and end. The shares are those at the coarser mesh's points, by the states' weights in the atoms' spheres.

#### Energy loss and films

A fast electron loses energy in proportion to −Im(1/ε), which peaks at a plasmon, where ε₁ passes through zero. A peak at which ε₁ stays far from zero comes from transitions between bands, and the main plasmon can lie above the range shown. Local fields, which are left out, move such peaks, and transitions above 30 eV count here only by their static part.

A free-standing film of thickness d passes the share |(1 − r²) e^(iδ) / (1 − r² e^(2iδ))|² of the light, with r = (√ε − 1)/(√ε + 1) and δ = 2π √ε d/λ. The table gives it in %, for the mean permittivity.

| Wavelength (nm) | 50 nm | 200 nm | 1000 nm |
| --- | --- | --- | --- |
| 193 | 2.7 | 0.0 | 0.0 |
| 248 | 27.6 | 1.2 | 0.0 |
| 355 | 39.7 | 8.4 | 0.0 |
| 405 | 43.3 | 18.6 | 0.1 |
| 486 | 55.2 | 66.5 | 32.1 |
| 589 | 64.5 | 60.4 | 81.2 |
| 656 | 68.7 | 73.3 | 65.8 |
| 1064 | 84.2 | 78.7 | 85.1 |
| 1550 | 91.6 | 63.5 | 65.7 |
| 2500 | 96.6 | 71.0 | 66.3 |

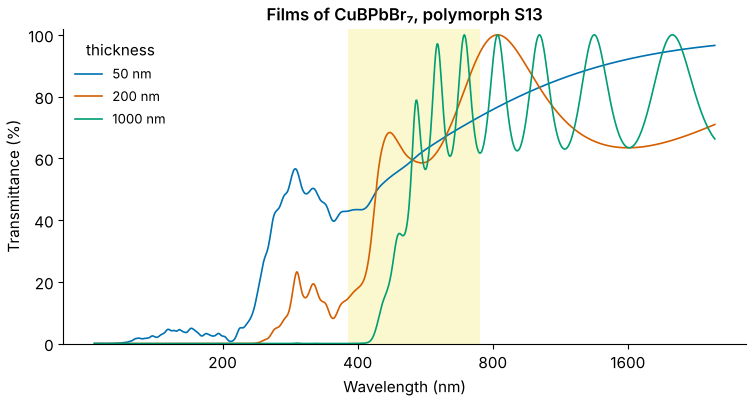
The transmittance of free-standing films of fine grains, with their interference fringes, moved up by 0.72 eV to HSE06's gap. Yellow marks the visible range.

#### Refractive index

Under the gap the principal indices are the roots of the tensor's eigenvalues, and the birefringence is the greatest less the least. The lattice's part, which lowers the index in the infrared, is left out.

| Wavelength (nm) | Least | Middle | Greatest | Mean | Birefringence |
| --- | --- | --- | --- | --- | --- |
| 1064 | 1.943 | 2.033 | 2.112 | 2.029 | 0.169 |
| 1550 | 1.932 | 2.020 | 2.093 | 2.015 | 0.161 |
| 2500 | 1.927 | 2.013 | 2.084 | 2.008 | 0.157 |
| 5000 | 1.924 | 2.010 | 2.080 | 2.004 | 0.156 |

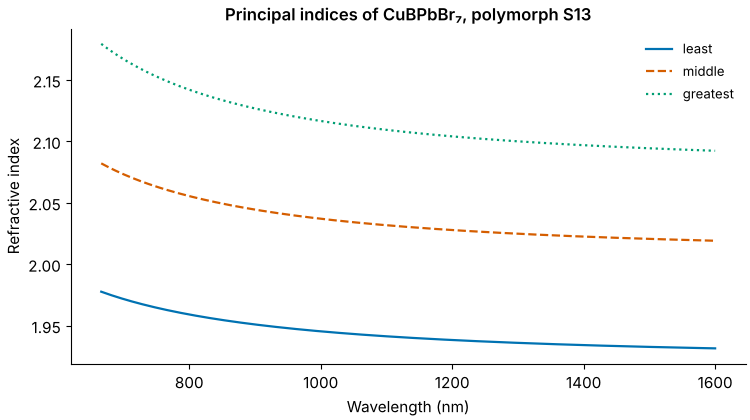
The three principal refractive indices where the crystal doesn't absorb by direct transitions, moved up by 0.72 eV to HSE06's gap. The lattice's part is left out.

Up to 1.47 eV the mean permittivity fits Sellmeier's form n² = 2.7449 + 1.2723 λ²/(λ² − 0.08679), with λ in µm, and misses by 4.2e-05 as a root mean square. From it come the group index, n − λ dn/dλ, and the dispersion of the group velocity, λ³/(2πc²) d²n/dλ². The lattice's part, which turns the dispersion negative in the infrared, is left out.

| Wavelength (nm) | Index | Group index | Dispersion (fs²/mm) |
| --- | --- | --- | --- |
| 1064 | 2.030 | 2.087 | 351 |
| 1550 | 2.016 | 2.041 | 211 |
| 2500 | 2.009 | 2.018 | 122 |

#### As a solar absorber

A film of thickness d with a mirror behind it absorbs the share 1 − exp(−2αd) of each energy in the standard spectrum AM1.5G (ASTM G173, 1000 W/m²), which gives its short-circuit current J. Its dark current is taken as the emission of a perfect absorber with its gap of 1.7286 eV, without spin–orbit coupling, at 300 K: J₀ = 2πq (kT)³ (x² + 2x + 2) exp(−x)/(h³c²) = 1.15e-23 mA/cm², with q the electron's charge and x the gap over kT. So a weak edge lowers the current, and isn't allowed to raise the open-circuit voltage, V = kT ln(J/J₀ + 1)/q. The efficiency is the greatest power on the diode's curve, J × V × the fill factor, over the sunlight's. All the sunlight above the gap would give 21.7 mA/cm² and 28.5%, which is Shockley and Queisser's limit. Defects, reflection and transport are left out.

| Thickness (nm) | J (mA/cm²) | Share of the light above the gap (%) | V (V) | Fill factor | Efficiency (%) |
| --- | --- | --- | --- | --- | --- |
| 50 | 1.98 | 9 | 1.383 | 0.908 | 2.5 |
| 100 | 3.19 | 15 | 1.395 | 0.909 | 4.1 |
| 200 | 4.62 | 21 | 1.405 | 0.909 | 5.9 |
| 500 | 6.62 | 31 | 1.414 | 0.910 | 8.5 |
| 1000 | 8.15 | 38 | 1.420 | 0.910 | 10.5 |
| 2000 | 9.53 | 44 | 1.424 | 0.910 | 12.3 |
| 5000 | 11.16 | 51 | 1.428 | 0.911 | 14.5 |

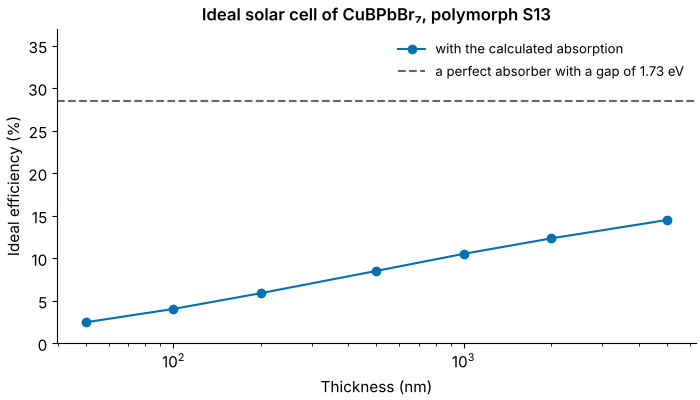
An ideal solar cell's efficiency against the film's thickness, with two passes of the light and a perfect absorber's dark current.

#### Error bars

Each value was found again from the coarser mesh's spectrum, and with the gap raised by its own error bar. Its error bar is the root of the sum of the two changes' squares. That covers the sampling of the Brillouin zone alone. The last column has each value with r²SCAN+rVV10+U's own gap, and so shows how much it hangs on the functional. Neither covers excitons, local fields or the lattice's motion.

|  | Finer mesh | Coarser mesh | Gap raised by its error bar | ± | Shifted by 0.51 eV | With no shift |
| --- | --- | --- | --- | --- | --- | --- |
| Mean electronic permittivity after the shift | 4.017 | 4.017 | 4.017 | 0.000 | 4.105 | 4.362 |
| Least principal permittivity | 3.698 | 3.696 | 3.698 | 0.002 | 3.771 | 3.977 |
| Greatest principal permittivity | 4.319 | 4.322 | 4.319 | 0.003 | 4.424 | 4.735 |
| Mean index at 1064 nm | 2.0293 | 2.0293 | 2.0292 | 0.0001 | 2.0548 | – |
| Birefringence at 1064 nm without local fields | 0.1691 | 0.1704 | 0.1691 | 0.0013 | 0.1787 | – |
| Energy at which absorption first reaches 1 per µm (eV) | 2.570 | 2.560 | 2.570 | 0.010 | 2.393 | 1.948 |
| Absorption 0.5 eV above the least direct gap (1/µm) | 0.68 | 0.56 | 0.68 | 0.12 | 0.62 | 0.47 |
| Absorption 1 eV above the least direct gap (1/µm) | 5.67 | 5.69 | 5.67 | 0.02 | 5.26 | 4.23 |
| Ideal solar efficiency of a 500 nm film (%) | 8.52 | 8.40 | 8.52 | 0.12 | 10.26 | 12.22 |
| Ideal solar efficiency of a 2 µm film (%) | 12.34 | 12.26 | 12.34 | 0.08 | 14.49 | 16.61 |
| Solar limit of a perfect absorber with the same gap (%) | 28.54 | 28.54 | 28.53 | 0.01 | 31.81 | 31.61 |
| Reflectance at 589 nm (%) | 12.75 | 12.75 | 12.75 | 0.00 | 13.48 | 15.67 |

The error bar of HSE06's gaps is the 0.0005 eV between its two meshes, and covers the mesh alone.

#### Limits

The least gap is 0.23 eV under the least direct one, and absorption between the two, which needs a phonon, a turned spin or both, is left out.

HSE06's own direct gap is as low as 1.89 eV at its few points, so the single shift's 1.96 eV is too high.

The shift rests on HSE06. Another hybrid can give another gap, which the error bars don't cover.

Local fields differ between the axes, so they can change the birefringence by far more than its error bar here. A self-consistent response to a field includes them, and this spectrum doesn't.

Gaussians at a few k-points give the absorption just above the edge as separate bumps, and what they spill under the least direct gap is cut from ε₂ but kept in ε₁. So the onset and any thin film's efficiency are rough.

Transitions within an open shell (d–d or f–f), which are weak but can set a crystal's colour, aren't described by independent electrons. Nor are the multiplets and the pull of a hole left in such a shell, so an edge that starts on one is rough.



Further known sources of error: the limited number of empty bands.

## Carrier masses of CuBPbBr7 (S13)

The bands are VASP's, in r²SCAN, with a Hubbard U where the polymorph has one.

The values are those of state S13, which stands for the polymorph.

### The bands

The cell, in Å, is the one relaxed in r²SCAN+rVV10, with 20 atoms. Tensors below are in its Cartesian frame, directions in square brackets are the nearest short multiples of its vectors, within 8°, and k-points are fractions of its reciprocal vectors.

```
    4.2029     0.0174     0.0161
   -0.6973     6.0819     0.0033
   -1.8279    -1.4994    23.7009
```

The density was found in r²SCAN+U without spin–orbit coupling, in VASP, with plane waves to 500 eV on a 6×4×2 mesh. rVV10, which serves the forces, is left out. U − J is 3.1 eV on Cu d, as fixed by matching HSE06's moment in this compound. The moments were started parallel, as in the lowest of the calculated orders that fit this cell, and the cell ended with 2.0 μB. That state is kept at every temperature. That parts the two spins' edges by 158 meV for holes and over 1.2 eV for electrons. Once heat disorders the moments both spins would count alike, which can double a band's effective density of states and add up to (k/e) ln 2 to the size of its Seebeck coefficient.

VASP printed these iterations, with the energy, its change and the residuals:

```
       N       E                     dE             d eps       ncg     rms          rms(c)
DAV:   1     0.262959884952E+04    0.26296E+04   -0.75845E+04 14500   0.171E+03
DAV:   2     0.244631572565E+03   -0.23850E+04   -0.22401E+04 15136   0.668E+02
DAV:   3    -0.301471580972E+03   -0.54610E+03   -0.51429E+03 21680   0.422E+02
DAV:   4    -0.379401609834E+03   -0.77930E+02   -0.75488E+02 24168   0.186E+02
DAV:   5    -0.383952869571E+03   -0.45513E+01   -0.44632E+01 23176   0.644E+01
DAV:   6    -0.384324336893E+03   -0.37147E+00   -0.36664E+00 23000   0.147E+01    0.133E+01
DAV:   7    -0.345407036183E+03    0.38917E+02   -0.27517E+01 19144   0.104E+02    0.755E+00
DAV:   8    -0.345166663510E+03    0.24037E+00   -0.24100E+00 23056   0.145E+01    0.558E+00
DAV:   9    -0.344971959008E+03    0.19470E+00   -0.13274E+00 20440   0.124E+01    0.283E+00
DAV:  10    -0.345085881884E+03   -0.11392E+00   -0.70171E-01 22992   0.156E+01    0.123E+00
DAV:  11    -0.345102813072E+03   -0.16931E-01   -0.10793E-01 21728   0.276E+00    0.103E+00
DAV:  12    -0.345097056480E+03    0.57566E-02   -0.71411E-02 20360   0.725E+00    0.391E-01
DAV:  13    -0.345100530787E+03   -0.34743E-02   -0.24275E-02 21608   0.216E+00    0.223E-01
DAV:  14    -0.345100429692E+03    0.10109E-03   -0.66881E-03 21064   0.191E+00    0.971E-02
DAV:  15    -0.345100382345E+03    0.47347E-04   -0.10132E-03 19728   0.275E-01    0.475E-02
DAV:  16    -0.345100301415E+03    0.80930E-04   -0.35220E-04 16936   0.153E-01    0.231E-02
DAV:  17    -0.345100281209E+03    0.20205E-04   -0.56841E-05  9984   0.119E-01    0.132E-02
DAV:  18    -0.345100251495E+03    0.29714E-04   -0.55543E-05  9712   0.149E-01    0.855E-03
DAV:  19    -0.345100250008E+03    0.14867E-05   -0.11380E-04 10648   0.109E-01    0.526E-03
DAV:  20    -0.345100248608E+03    0.14004E-05   -0.59275E-05  9160   0.878E-02    0.415E-03
DAV:  21    -0.345100251111E+03   -0.25032E-05   -0.29763E-05  8400   0.760E-02
   1 F= -.34510025E+03 E0= -.34510025E+03  d E =-.111672E-42  mag=     2.0000
```

Transport needs the bands' slopes within a few kT of each edge, which a uniform mesh smooths over where a valley is narrow. So the levels were found on a 10×8×2 mesh, and its spacing was then halved, up to three times, wherever a band bends sharply near an edge. That gave 342 distinct k-points, 84 of them on the uniform mesh. 28 valence and 2 conduction levels come within 1.2 eV of the edges, and BoltzTraP2 fitted each by a Fourier series that reaches 90 Å in real space. The density, the levels and the fit took 3790 s on 16 CPUs (AMD EPYC).

These are the levels in eV that VASP returned at the 160 k-points that come nearest to either edge, with the nearest first. V1 is the highest valence level and C1 the lowest conduction level.

| k | V3 | V2 | V1 | C1 | C2 |
| --- | --- | --- | --- | --- | --- |
| (0.5, 0, 0.5) | −0.8186 | −0.7998 | −0.7026 | 0.8676 | 0.9444 |
| (0.5, 0, 0.25) | −0.8050 | −0.7924 | −0.7063 | 0.8676 | 0.9444 |
| (0.5, 0, 0) | −0.7912 | −0.7864 | −0.7110 | 0.8677 | 0.9444 |
| (0, 0, 0) | −0.3023 | −0.3012 | −0.1428 | 1.2231 | 1.4983 |
| (0, 0, 0.5) | −0.3032 | −0.2962 | −0.1428 | 1.2231 | 1.4983 |
| (0, 0, 0.25) | −0.3022 | −0.2991 | −0.1428 | 1.2231 | 1.4983 |
| (0.45, 0.062, 0) | −0.7947 | −0.7782 | −0.6974 | 0.8682 | 0.9458 |
| (0.45, 0.062, 0.25) | −0.8043 | −0.7746 | −0.6923 | 0.8682 | 0.9459 |
| (0.45, 0.062, 0.5) | −0.7935 | −0.7807 | −0.7009 | 0.8682 | 0.9458 |
| (0.45, 0.062, −0.25) | −0.7853 | −0.7829 | −0.7075 | 0.8683 | 0.9458 |
| (0.05, −0.062, 0) | −0.3099 | −0.3086 | −0.1455 | 1.2246 | 1.4958 |
| (0.05, −0.062, 0.25) | −0.3094 | −0.3059 | −0.1455 | 1.2246 | 1.4958 |
| (0.05, −0.062, 0.5) | −0.3111 | −0.3037 | −0.1455 | 1.2246 | 1.4958 |
| (0.05, −0.062, −0.25) | −0.3102 | −0.3073 | −0.1455 | 1.2246 | 1.4958 |
| (0.4, 0.125, 0) | −0.7841 | −0.7455 | −0.6696 | 0.8710 | 0.9501 |
| (0.4, 0.125, 0.25) | −0.7754 | −0.7387 | −0.6736 | 0.8710 | 0.9501 |
| (0.4, 0.125, 0.5) | −0.7439 | −0.7352 | −0.6952 | 0.8711 | 0.9500 |
| (0.4, 0.125, −0.25) | −0.7558 | −0.7415 | −0.6873 | 0.8711 | 0.9500 |
| (0.4, 0.062, 0) | −0.7843 | −0.7544 | −0.6814 | 0.8738 | 0.9479 |
| (0.4, 0.062, 0.25) | −0.7898 | −0.7490 | −0.6779 | 0.8738 | 0.9479 |
| (0.4, 0.062, 0.5) | −0.7646 | −0.7491 | −0.6952 | 0.8738 | 0.9478 |
| (0.4, 0.062, −0.25) | −0.7563 | −0.7547 | −0.7017 | 0.8738 | 0.9478 |
| (0.35, 0.125, 0) | −0.7579 | −0.6957 | −0.6460 | 0.8739 | 0.9459 |
| (0.35, 0.125, 0.25) | −0.7515 | −0.6936 | −0.6509 | 0.8739 | 0.9459 |
| (0.35, 0.125, 0.5) | −0.7104 | −0.6890 | −0.6803 | 0.8739 | 0.9458 |
| (0.35, 0.125, −0.25) | −0.7242 | −0.6908 | −0.6680 | 0.8739 | 0.9458 |
| (0.45, 0, 0) | −0.7890 | −0.7811 | −0.7021 | 0.8766 | 0.9529 |
| (0.45, 0, 0.25) | −0.8054 | −0.7814 | −0.6934 | 0.8766 | 0.9529 |
| (0.45, 0, 0.5) | −0.8087 | −0.7894 | −0.6966 | 0.8766 | 0.9529 |
| (0.45, 0, −0.25) | −0.7913 | −0.7892 | −0.7058 | 0.8766 | 0.9529 |
| (0.3, 0.188, 0) | −0.7177 | −0.6126 | −0.5908 | 0.8775 | 0.9469 |
| (0.3, 0.188, 0.25) | −0.7137 | −0.6140 | −0.5959 | 0.8775 | 0.9469 |
| (0.3, 0.188, 0.5) | −0.6892 | −0.6114 | −0.6111 | 0.8775 | 0.9468 |
| (0.3, 0.188, −0.25) | −0.6960 | −0.6100 | −0.6038 | 0.8775 | 0.9468 |
| (0.35, 0.188, 0) | −0.7379 | −0.6789 | −0.6347 | 0.8777 | 0.9573 |
| (0.35, 0.188, 0.25) | −0.7288 | −0.6798 | −0.6437 | 0.8777 | 0.9572 |
| (0.35, 0.188, 0.5) | −0.6907 | −0.6737 | −0.6732 | 0.8777 | 0.9571 |
| (0.35, 0.188, −0.25) | −0.7131 | −0.6730 | −0.6514 | 0.8777 | 0.9572 |
| (0.1, −0.125, 0.5) | −0.3347 | −0.3257 | −0.1536 | 1.2283 | 1.4885 |
| (0.1, −0.125, −0.25) | −0.3328 | −0.3304 | −0.1536 | 1.2283 | 1.4885 |
| (0, 0.5, 0.5) | −0.4645 | −0.3674 | −0.3673 | 0.8788 | 0.9432 |
| (0, 0.5, 0.25) | −0.4644 | −0.3675 | −0.3673 | 0.8788 | 0.9432 |
| (0.1, −0.125, 0) | −0.3329 | −0.3311 | −0.1537 | 1.2284 | 1.4885 |
| (0.1, −0.125, 0.25) | −0.3328 | −0.3277 | −0.1537 | 1.2283 | 1.4885 |
| (0, 0.5, 0) | −0.4643 | −0.3675 | −0.3673 | 0.8789 | 0.9432 |
| (0.05, 0.438, 0) | −0.4633 | −0.3740 | −0.3737 | 0.8798 | 0.9432 |
| (0.05, 0.438, 0.25) | −0.4631 | −0.3739 | −0.3738 | 0.8798 | 0.9432 |
| (0.05, 0.438, 0.5) | −0.4633 | −0.3741 | −0.3739 | 0.8798 | 0.9432 |
| (0.05, 0.438, −0.25) | −0.4634 | −0.3742 | −0.3737 | 0.8798 | 0.9432 |
| (0.5, 0.062, 0) | −0.7938 | −0.7857 | −0.6983 | 0.8810 | 0.9607 |
| (0.5, 0.062, 0.25) | −0.8071 | −0.7887 | −0.6939 | 0.8810 | 0.9608 |
| (0.5, 0.062, 0.5) | −0.8098 | −0.7983 | −0.6939 | 0.8810 | 0.9607 |
| (0.5, 0.062, −0.25) | −0.7968 | −0.7943 | −0.6980 | 0.8811 | 0.9607 |
| (0.25, 0.25, 0.5) | −0.6722 | −0.5222 | −0.5218 | 0.8821 | 0.9494 |
| (0.25, 0.25, 0) | −0.6828 | −0.5213 | −0.5134 | 0.8822 | 0.9495 |
| (0.25, 0.25, 0.25) | −0.6858 | −0.5223 | −0.5155 | 0.8822 | 0.9495 |
| (0.25, 0.25, −0.25) | −0.6712 | −0.5211 | −0.5195 | 0.8822 | 0.9494 |
| (0.15, −0.125, 0) | −0.3580 | −0.3567 | −0.1573 | 1.2289 | 1.4838 |
| (0.15, −0.125, 0.25) | −0.3594 | −0.3533 | −0.1573 | 1.2289 | 1.4838 |
| (0.15, −0.125, 0.5) | −0.3592 | −0.3523 | −0.1573 | 1.2289 | 1.4838 |
| (0.15, −0.125, −0.25) | −0.3568 | −0.3565 | −0.1573 | 1.2289 | 1.4838 |
| (0.1, 0.375, 0) | −0.4749 | −0.3957 | −0.3944 | 0.8831 | 0.9441 |
| (0.1, 0.375, 0.5) | −0.4743 | −0.3959 | −0.3958 | 0.8831 | 0.9440 |
| (0.1, 0.375, 0.25) | −0.4744 | −0.3955 | −0.3952 | 0.8831 | 0.9441 |
| (0.1, 0.375, −0.25) | −0.4748 | −0.3961 | −0.3951 | 0.8831 | 0.9440 |
| (0.1, 0.438, 0.5) | −0.4539 | −0.3615 | −0.3615 | 0.8839 | 0.9527 |
| (0.1, 0.438, −0.25) | −0.4538 | −0.3617 | −0.3616 | 0.8839 | 0.9528 |
| (0.1, 0.438, 0) | −0.4539 | −0.3617 | −0.3611 | 0.8840 | 0.9528 |
| (0.1, 0.438, 0.25) | −0.4540 | −0.3615 | −0.3609 | 0.8840 | 0.9528 |
| (0.15, 0.375, 0) | −0.4920 | −0.3920 | −0.3903 | 0.8840 | 0.9512 |
| (0.15, 0.375, 0.25) | −0.4921 | −0.3918 | −0.3905 | 0.8840 | 0.9512 |
| (0.15, 0.375, 0.5) | −0.4920 | −0.3920 | −0.3919 | 0.8840 | 0.9511 |
| (0.15, 0.375, −0.25) | −0.4917 | −0.3921 | −0.3919 | 0.8840 | 0.9511 |
| (0.2, 0.312, 0) | −0.5902 | −0.4435 | −0.4400 | 0.8844 | 0.9509 |
| (0.2, 0.312, 0.25) | −0.5904 | −0.4435 | −0.4408 | 0.8844 | 0.9509 |
| (0.2, 0.312, 0.5) | −0.5905 | −0.4439 | −0.4439 | 0.8844 | 0.9508 |
| (0.2, 0.312, −0.25) | −0.5890 | −0.4438 | −0.4431 | 0.8844 | 0.9508 |
| (0.1, −0.062, 0) | −0.3253 | −0.3236 | −0.1596 | 1.2217 | 1.4831 |
| (0.1, −0.062, 0.25) | −0.3258 | −0.3222 | −0.1596 | 1.2217 | 1.4831 |
| (0.1, −0.062, 0.5) | −0.3274 | −0.3210 | −0.1596 | 1.2217 | 1.4831 |
| (0.1, −0.062, −0.25) | −0.3252 | −0.3239 | −0.1596 | 1.2217 | 1.4831 |
| (0.2, −0.188, 0) | −0.3976 | −0.3935 | −0.1603 | 1.2367 | 1.4808 |
| (0.2, −0.188, 0.25) | −0.3977 | −0.3868 | −0.1603 | 1.2367 | 1.4808 |
| (0.2, −0.188, 0.5) | −0.3954 | −0.3894 | −0.1603 | 1.2366 | 1.4808 |
| (0.2, −0.188, −0.25) | −0.3978 | −0.3953 | −0.1603 | 1.2366 | 1.4808 |
| (0.05, 0.5, 0) | −0.4623 | −0.3541 | −0.3540 | 0.8867 | 0.9559 |
| (0.05, 0.5, 0.25) | −0.4627 | −0.3542 | −0.3538 | 0.8867 | 0.9558 |
| (0.05, 0.5, 0.5) | −0.4629 | −0.3541 | −0.3538 | 0.8867 | 0.9558 |
| (0.05, 0.5, −0.25) | −0.4625 | −0.3541 | −0.3541 | 0.8867 | 0.9558 |
| (0.3, 0.25, 0) | −0.6832 | −0.5894 | −0.5759 | 0.8872 | 0.9665 |
| (0.3, 0.25, 0.5) | −0.6703 | −0.5914 | −0.5911 | 0.8872 | 0.9663 |
| (0.3, 0.25, 0.25) | −0.6842 | −0.5921 | −0.5800 | 0.8872 | 0.9664 |
| (0.3, 0.25, −0.25) | −0.6710 | −0.5887 | −0.5858 | 0.8872 | 0.9664 |
| (0.45, 0.125, 0) | −0.7959 | −0.7735 | −0.6762 | 0.8874 | 0.9707 |
| (0.45, 0.125, 0.25) | −0.7901 | −0.7659 | −0.6775 | 0.8874 | 0.9707 |
| (0.45, 0.125, 0.5) | −0.7751 | −0.7691 | −0.6869 | 0.8875 | 0.9706 |
| (0.45, 0.125, −0.25) | −0.7809 | −0.7779 | −0.6850 | 0.8875 | 0.9706 |
| (0.15, 0.312, 0) | −0.5371 | −0.4214 | −0.4187 | 0.8885 | 0.9469 |
| (0.15, 0.312, 0.25) | −0.5370 | −0.4214 | −0.4202 | 0.8885 | 0.9469 |
| (0.15, 0.312, 0.5) | −0.5355 | −0.4221 | −0.4218 | 0.8885 | 0.9469 |
| (0.15, 0.312, −0.25) | −0.5359 | −0.4218 | −0.4205 | 0.8886 | 0.9469 |
| (0, 0.438, 0) | −0.4807 | −0.3657 | −0.3657 | 0.8921 | 0.9589 |
| (0, 0.438, 0.25) | −0.4811 | −0.3657 | −0.3655 | 0.8921 | 0.9588 |
| (0, 0.438, 0.5) | −0.4814 | −0.3659 | −0.3653 | 0.8921 | 0.9588 |
| (0, 0.438, −0.25) | −0.4812 | −0.3659 | −0.3654 | 0.8921 | 0.9589 |
| (0.15, −0.188, 0.25) | −0.3698 | −0.3592 | −0.1670 | 1.2331 | 1.4773 |
| (0.15, −0.188, 0.5) | −0.3695 | −0.3583 | −0.1670 | 1.2331 | 1.4773 |
| (0.15, −0.188, −0.25) | −0.3668 | −0.3662 | −0.1670 | 1.2331 | 1.4773 |
| (0.15, −0.188, 0) | −0.3676 | −0.3671 | −0.1671 | 1.2331 | 1.4773 |
| (0.05, 0, 0) | −0.3084 | −0.3070 | −0.1673 | 1.2165 | 1.4778 |
| (0.05, 0, 0.25) | −0.3082 | −0.3052 | −0.1673 | 1.2165 | 1.4778 |
| (0.05, 0, 0.5) | −0.3100 | −0.3036 | −0.1673 | 1.2165 | 1.4778 |
| (0.05, 0, −0.25) | −0.3087 | −0.3065 | −0.1673 | 1.2165 | 1.4778 |
| (0.25, −0.25, 0) | −0.4201 | −0.4075 | −0.1676 | 1.2437 | 1.4749 |
| (0.25, −0.25, 0.25) | −0.4179 | −0.4083 | −0.1676 | 1.2437 | 1.4749 |
| (0.25, −0.25, 0.5) | −0.4194 | −0.4194 | −0.1676 | 1.2437 | 1.4749 |
| (0.25, −0.25, −0.25) | −0.4218 | −0.4178 | −0.1676 | 1.2436 | 1.4749 |
| (0.2, 0.25, 0.5) | −0.6325 | −0.4670 | −0.4668 | 0.8930 | 0.9510 |
| (0.2, 0.25, 0) | −0.6411 | −0.4663 | −0.4611 | 0.8931 | 0.9510 |
| (0.25, 0.188, 0.25) | −0.6923 | −0.5412 | −0.5323 | 0.8945 | 0.9550 |
| (0.25, 0.188, 0) | −0.6983 | −0.5405 | −0.5289 | 0.8946 | 0.9550 |
| (0.3, 0.125, 0) | −0.7246 | −0.6283 | −0.6004 | 0.8950 | 0.9599 |
| (0.3, 0.125, 0.5) | −0.6877 | −0.6257 | −0.6243 | 0.8950 | 0.9598 |
| (0.3, 0.125, 0.25) | −0.7177 | −0.6283 | −0.6052 | 0.8950 | 0.9599 |
| (0.3, 0.125, −0.25) | −0.6976 | −0.6258 | −0.6163 | 0.8950 | 0.9598 |
| (0.25, 0.312, 0.5) | −0.6448 | −0.4934 | −0.4931 | 0.8962 | 0.9745 |
| (0.25, 0.312, 0) | −0.6354 | −0.4921 | −0.4882 | 0.8963 | 0.9746 |
| (0.25, 0.312, 0.25) | −0.6397 | −0.4925 | −0.4887 | 0.8963 | 0.9746 |
| (0.25, 0.312, −0.25) | −0.6378 | −0.4930 | −0.4926 | 0.8963 | 0.9746 |
| (0.4, 0.188, 0) | −0.7620 | −0.7306 | −0.6502 | 0.8976 | 0.9828 |
| (0.4, 0.188, 0.25) | −0.7482 | −0.7263 | −0.6593 | 0.8976 | 0.9828 |
| (0.4, 0.188, −0.25) | −0.7445 | −0.7223 | −0.6607 | 0.8976 | 0.9827 |
| (0.4, 0.188, 0.5) | −0.7258 | −0.7188 | −0.6747 | 0.8977 | 0.9827 |
| (0.35, 0.062, 0) | −0.7556 | −0.7084 | −0.6509 | 0.8981 | 0.9672 |
| (0.35, 0.062, −0.25) | −0.7197 | −0.7060 | −0.6762 | 0.8981 | 0.9672 |
| (0.05, 0.375, −0.25) | −0.4887 | −0.3914 | −0.3901 | 0.8993 | 0.9619 |
| (0.05, 0.375, 0) | −0.4879 | −0.3908 | −0.3905 | 0.8994 | 0.9620 |
| (0.05, 0.375, 0.25) | −0.4880 | −0.3909 | −0.3909 | 0.8994 | 0.9619 |
| (0.05, 0.375, 0.5) | −0.4885 | −0.3915 | −0.3905 | 0.8994 | 0.9619 |
| (0.2, 0.375, 0) | −0.5291 | −0.4085 | −0.4068 | 0.9027 | 0.9796 |
| (0.2, 0.375, 0.5) | −0.5294 | −0.4084 | −0.4084 | 0.9027 | 0.9794 |
| (0.2, 0.375, 0.25) | −0.5290 | −0.4082 | −0.4064 | 0.9027 | 0.9795 |
| (0.2, 0.375, −0.25) | −0.5298 | −0.4089 | −0.4088 | 0.9027 | 0.9795 |
| (0.3, −0.312, 0) | −0.4202 | −0.4107 | −0.1778 | 1.2494 | 1.4671 |
| (0.3, −0.312, 0.25) | −0.4220 | −0.4181 | −0.1778 | 1.2494 | 1.4671 |
| (0.3, −0.312, 0.5) | −0.4271 | −0.4256 | −0.1778 | 1.2494 | 1.4671 |
| (0.3, −0.312, −0.25) | −0.4236 | −0.4159 | −0.1778 | 1.2494 | 1.4671 |
| (0.4, 0, 0.5) | −0.7801 | −0.7624 | −0.6792 | 0.9045 | 0.9774 |
| (0.4, 0, 0) | −0.7775 | −0.7619 | −0.6774 | 0.9046 | 0.9774 |
| (0, 0.062, 0.5) | −0.3088 | −0.3019 | −0.1801 | 1.2142 | 1.4677 |
| (0, 0.062, −0.25) | −0.3078 | −0.3050 | −0.1801 | 1.2142 | 1.4677 |
| (0, 0.062, 0) | −0.3080 | −0.3069 | −0.1802 | 1.2142 | 1.4677 |
| (0, 0.062, 0.25) | −0.3079 | −0.3046 | −0.1802 | 1.2142 | 1.4677 |
| (0.15, 0.438, 0) | −0.4614 | −0.3518 | −0.3512 | 0.9077 | 0.9835 |
| (0.15, 0.438, 0.25) | −0.4616 | −0.3516 | −0.3506 | 0.9077 | 0.9835 |
| (0.15, 0.438, 0.5) | −0.4615 | −0.3515 | −0.3514 | 0.9077 | 0.9834 |
| (0.15, 0.438, −0.25) | −0.4616 | −0.3520 | −0.3517 | 0.9077 | 0.9834 |
| (0.1, 0.312, 0) | −0.5096 | −0.4149 | −0.4134 | 0.9087 | 0.9665 |
| (0.1, 0.312, 0.25) | −0.5085 | −0.4154 | −0.4151 | 0.9087 | 0.9664 |
| (0.1, 0.312, 0.5) | −0.5088 | −0.4160 | −0.4154 | 0.9087 | 0.9664 |

BoltzTraP2 returned −0.1424 eV for the valence band's top and 0.8676 eV for the conduction band's bottom. Their difference is a gap of 1.010 eV, against 0.409 eV in the run that relaxed the cell, which had rVV10 and other settings, and no Hubbard term. The gap is left as it is, with no hybrid's correction.

A series can swing between its points, so 40 further k-points beside the edges were calculated and kept out of the fit:

| k | V1 calculated | V1 fitted | C1 calculated | C1 fitted |
| --- | --- | --- | --- | --- |
| (−0.003, 0.005, 0.035) | −0.1429 | −0.1428 | 1.2231 | 1.2231 |
| (0.016, −0.014, 0.026) | −0.1430 | −0.1426 | 1.2232 | 1.2232 |
| (0.01, 0.035, −0.096) | −0.1623 | −0.1610 | 1.2181 | 1.2182 |
| (0.041, −0.028, −0.176) | −0.1449 | −0.1447 | 1.2232 | 1.2232 |
| (−0.003, 0.005, −0.464) | −0.1429 | −0.1428 | 1.2231 | 1.2231 |
| (0.016, −0.014, −0.474) | −0.1430 | −0.1426 | 1.2232 | 1.2232 |
| (0.01, 0.035, 0.404) | −0.1623 | −0.1610 | 1.2181 | 1.2182 |
| (0.041, −0.028, 0.324) | −0.1449 | −0.1447 | 1.2232 | 1.2232 |
| (−0.003, −0.495, 0.035) | −0.3674 | −0.3673 | 0.8789 | 0.8789 |
| (0.016, 0.486, 0.026) | −0.3674 | −0.3671 | 0.8789 | 0.8789 |
| (0.01, −0.465, −0.096) | −0.3635 | −0.3635 | 0.8855 | 0.8855 |
| (0.041, 0.472, −0.176) | −0.3659 | −0.3654 | 0.8793 | 0.8794 |
| (0.097, −0.12, 0.035) | −0.1522 | −0.1524 | 1.2282 | 1.2282 |
| (0.116, −0.139, 0.026) | −0.1544 | −0.1540 | 1.2300 | 1.2301 |
| (0.11, −0.09, −0.096) | −0.1512 | −0.1511 | 1.2262 | 1.2262 |
| (0.141, −0.153, −0.176) | −0.1531 | −0.1527 | 1.2328 | 1.2328 |
| (0.097, −0.12, −0.464) | −0.1522 | −0.1522 | 1.2282 | 1.2281 |
| (0.116, −0.139, −0.474) | −0.1544 | −0.1542 | 1.2300 | 1.2300 |
| (0.11, −0.09, 0.404) | −0.1512 | −0.1509 | 1.2262 | 1.2262 |
| (0.141, −0.153, 0.324) | −0.1531 | −0.1528 | 1.2328 | 1.2328 |
| (0.197, −0.245, 0.035) | −0.1821 | −0.1814 | 1.2374 | 1.2375 |
| (0.216, −0.264, 0.026) | −0.1857 | −0.1878 | 1.2393 | 1.2392 |
| (0.21, −0.215, −0.096) | −0.1614 | −0.1604 | 1.2399 | 1.2400 |
| (0.241, −0.278, −0.176) | −0.1806 | −0.1817 | 1.2431 | 1.2430 |
| (0.397, 0.13, 0.035) | −0.6666 | −0.6661 | 0.8716 | 0.8716 |
| (0.416, 0.111, 0.026) | −0.6767 | −0.6765 | 0.8707 | 0.8707 |
| (0.41, 0.16, −0.096) | −0.6634 | −0.6639 | 0.8864 | 0.8866 |
| (0.441, 0.097, −0.176) | −0.6949 | −0.6952 | 0.8725 | 0.8725 |
| (0.397, 0.13, −0.464) | −0.6966 | −0.6953 | 0.8717 | 0.8717 |
| (0.416, 0.111, −0.474) | −0.6984 | −0.6980 | 0.8707 | 0.8708 |
| (0.41, 0.16, 0.404) | −0.6790 | −0.6801 | 0.8864 | 0.8866 |
| (0.441, 0.097, 0.324) | −0.6879 | −0.6881 | 0.8724 | 0.8724 |
| (0.497, 0.005, 0.035) | −0.7106 | −0.7106 | 0.8677 | 0.8677 |
| (−0.484, −0.014, 0.026) | −0.7104 | −0.7103 | 0.8677 | 0.8677 |
| (−0.49, 0.035, −0.096) | −0.7051 | −0.7052 | 0.8746 | 0.8748 |
| (−0.459, −0.028, −0.176) | −0.6984 | −0.6986 | 0.8683 | 0.8682 |
| (0.497, 0.005, −0.464) | −0.7028 | −0.7028 | 0.8676 | 0.8676 |
| (−0.484, −0.014, −0.474) | −0.7021 | −0.7021 | 0.8676 | 0.8676 |
| (−0.49, 0.035, 0.404) | −0.6986 | −0.6989 | 0.8745 | 0.8747 |
| (−0.459, −0.028, 0.324) | −0.7084 | −0.7087 | 0.8683 | 0.8682 |

Over all the bands, weighted by how near each level is to its edge, the root mean square miss is 0.5 meV. The series doesn't overshoot the calculated edges.

### Valleys and band edges

A valley is a minimum of a band's distance from the gap. Minima with a barrier of under 15 meV between them count as one valley, which is placed at a point of symmetry if it holds one, and its depth is that of its lowest point. These lie within 0.3 eV of their edge. Copies are those that symmetry makes, less any that are joined in that way, and more copies or bands hold more carriers at the same energy. Each band here holds one electron to a cell, since the two spins are counted apart.

| Carriers | k | Depth (eV) | Copies | Bands |
| --- | --- | --- | --- | --- |
| holes | (0, 0, 0) | 0.000 | 1 | 1 |
| holes | (0, 0, 0.5) | 0.154 | 1 | 1 |
| holes | (0, 0, 0) | 0.159 | 1 | 1 |
| holes | (−0.155, 0.45, −0.083) | 0.164 | 2 | 1 |
| holes | (0.143, −0.467, 0.458) | 0.168 | 2 | 1 |
| holes | (0.155, −0.267, 0.5) | 0.261 | 2 | 1 |
| electrons | (0.5, 0, 0.5) | 0.000 | 1 | 1 |
| electrons | (0, 0.5, 0) | 0.075 | 1 | 1 |

The highest valence band is 0.57 eV wide among the calculated points, and the lowest conduction band 0.40 eV.

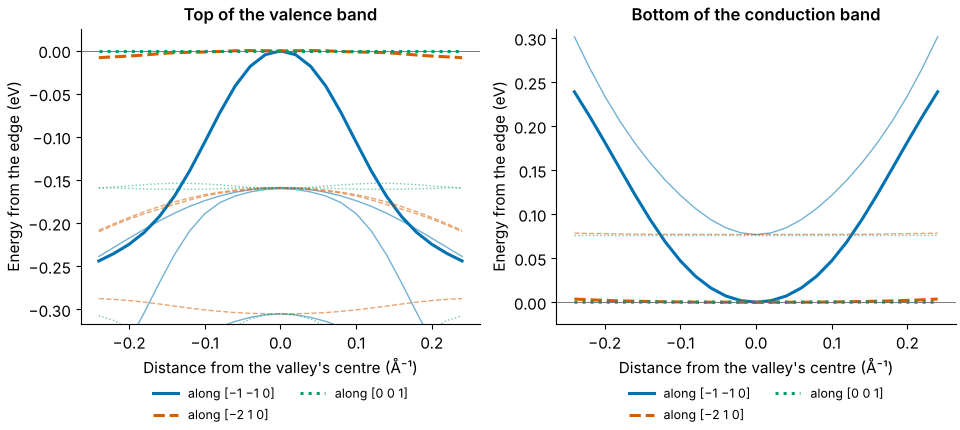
The interpolated bands of CuBPbBr7 (S13) near each edge, in r²SCAN+U, along the three principal axes of that side's conductivity. Thick lines are the band at the edge, and thin ones any of the next three that come into view. The two panels have their own scales.

The band at the holes' edge, in eV from that edge, through k = (0, 0, 0):

| Distance (Å⁻¹) | Along [−1 −1 0] | Along [−2 1 0] | Along [0 0 1] |
| --- | --- | --- | --- |
| −0.24 | −0.2439 | −0.0083 | −0.0004 |
| −0.22 | −0.2352 | −0.0073 | −0.0004 |
| −0.20 | −0.2246 | −0.0064 | −0.0004 |
| −0.18 | −0.2108 | −0.0052 | −0.0004 |
| −0.16 | −0.1924 | −0.0037 | −0.0004 |
| −0.14 | −0.1687 | −0.0025 | −0.0004 |
| −0.12 | −0.1395 | −0.0020 | −0.0004 |
| −0.10 | −0.1061 | −0.0017 | −0.0004 |
| −0.08 | −0.0719 | −0.0011 | −0.0004 |
| −0.06 | −0.0413 | −0.0003 | −0.0004 |
| −0.04 | −0.0184 | 0.0000 | −0.0004 |
| −0.02 | −0.0048 | −0.0002 | −0.0004 |
| 0.00 | −0.0004 | −0.0004 | −0.0004 |
| 0.02 | −0.0048 | −0.0002 | −0.0004 |
| 0.04 | −0.0184 | 0.0000 | −0.0004 |
| 0.06 | −0.0413 | −0.0003 | −0.0004 |
| 0.08 | −0.0719 | −0.0011 | −0.0004 |
| 0.10 | −0.1061 | −0.0017 | −0.0004 |
| 0.12 | −0.1395 | −0.0020 | −0.0004 |
| 0.14 | −0.1687 | −0.0025 | −0.0004 |
| 0.16 | −0.1924 | −0.0037 | −0.0004 |
| 0.18 | −0.2108 | −0.0052 | −0.0004 |
| 0.20 | −0.2246 | −0.0064 | −0.0004 |
| 0.22 | −0.2352 | −0.0073 | −0.0004 |
| 0.24 | −0.2439 | −0.0083 | −0.0004 |

Its rise is its mean move away from the gap at ±0.04 Å⁻¹, and a parabola has m/mₑ = 3.81 eV Å² × k² over that rise. These masses are the fitted series' at this one point, and the next section's average over all the warm carriers.

| Along | Rise (meV) | Mass (mₑ) |
| --- | --- | --- |
| [−1 −1 0] | 18.00 | 0.34 |
| [−2 1 0] | −0.40 | bends towards the gap |
| [0 0 1] | 0.00 | flat |

The band at the electrons' edge, in eV from that edge, through k = (0.5, 0, 0.5):

| Distance (Å⁻¹) | Along [−1 −1 0] | Along [−2 1 0] | Along [0 0 1] |
| --- | --- | --- | --- |
| −0.24 | 0.2390 | 0.0036 | 0.0000 |
| −0.22 | 0.2113 | 0.0028 | 0.0000 |
| −0.20 | 0.1820 | 0.0021 | 0.0000 |
| −0.18 | 0.1519 | 0.0015 | 0.0001 |
| −0.16 | 0.1221 | 0.0012 | 0.0001 |
| −0.14 | 0.0940 | 0.0008 | 0.0001 |
| −0.12 | 0.0686 | 0.0005 | 0.0001 |
| −0.10 | 0.0470 | 0.0003 | 0.0001 |
| −0.08 | 0.0295 | 0.0001 | 0.0001 |
| −0.06 | 0.0163 | 0.0000 | 0.0000 |
| −0.04 | 0.0071 | 0.0000 | 0.0000 |
| −0.02 | 0.0018 | 0.0000 | 0.0000 |
| 0.00 | 0.0000 | 0.0000 | 0.0000 |
| 0.02 | 0.0018 | 0.0000 | 0.0000 |
| 0.04 | 0.0071 | 0.0000 | 0.0000 |
| 0.06 | 0.0163 | 0.0000 | 0.0000 |
| 0.08 | 0.0295 | 0.0001 | 0.0001 |
| 0.10 | 0.0470 | 0.0003 | 0.0001 |
| 0.12 | 0.0686 | 0.0005 | 0.0001 |
| 0.14 | 0.0940 | 0.0008 | 0.0001 |
| 0.16 | 0.1221 | 0.0012 | 0.0001 |
| 0.18 | 0.1519 | 0.0015 | 0.0001 |
| 0.20 | 0.1820 | 0.0021 | 0.0000 |
| 0.22 | 0.2113 | 0.0028 | 0.0000 |
| 0.24 | 0.2390 | 0.0036 | 0.0000 |

Its rises and masses are found in the same way.

| Along | Rise (meV) | Mass (mₑ) |
| --- | --- | --- |
| [−1 −1 0] | 7.10 | 0.86 |
| [−2 1 0] | 0.00 | flat |
| [0 0 1] | 0.00 | flat |

### Effective masses

The mass that counts for conduction averages over every valley and band that the carriers occupy. With one time τ between collisions, σ = ne²τ/m, so the calculated σ/τ and n give the tensor 1/m without any knowledge of τ.

For holes at 300 K, BoltzTraP2 returned these densities and conductivities, with σ/τ in 10¹⁶ S/(m s):

| Fermi level into the band (eV) | Holes per cm³ | xx | xy | xz | yy | yz | zz |
| --- | --- | --- | --- | --- | --- | --- | --- |
| −0.230 | 1.01×10¹⁶ | 0.0214 | 0.0360 | 0.0001 | 0.0633 | 0.0002 | 0.0000 |
| −0.210 | 2.18×10¹⁶ | 0.0464 | 0.0779 | 0.0003 | 0.1371 | 0.0004 | 0.0000 |
| −0.190 | 4.72×10¹⁶ | 0.1006 | 0.1689 | 0.0006 | 0.2972 | 0.0009 | 0.0000 |
| −0.170 | 1.02×10¹⁷ | 0.2180 | 0.3660 | 0.0012 | 0.6439 | 0.0020 | 0.0001 |
| −0.150 | 2.22×10¹⁷ | 0.4722 | 0.7927 | 0.0026 | 1.3946 | 0.0044 | 0.0001 |
| −0.130 | 4.80×10¹⁷ | 1.0217 | 1.7153 | 0.0056 | 3.0178 | 0.0095 | 0.0003 |
| −0.110 | 1.04×10¹⁸ | 2.2064 | 3.7042 | 0.0121 | 6.5171 | 0.0206 | 0.0006 |
| −0.090 | 2.23×10¹⁸ | 4.7441 | 7.9653 | 0.0260 | 14.0137 | 0.0442 | 0.0013 |
| −0.070 | 4.76×10¹⁸ | 10.1084 | 16.9744 | 0.0554 | 29.8631 | 0.0942 | 0.0028 |
| −0.050 | 9.97×10¹⁸ | 21.1444 | 35.5164 | 0.1159 | 62.4807 | 0.1972 | 0.0060 |
| −0.030 | 2.02×10¹⁹ | 42.6969 | 71.7572 | 0.2340 | 126.2220 | 0.3983 | 0.0125 |
| −0.010 | 3.88×10¹⁹ | 81.1827 | 136.5610 | 0.4452 | 240.1710 | 0.7579 | 0.0254 |
| +0.010 | 6.86×10¹⁹ | 141.4990 | 238.3050 | 0.7764 | 419.0020 | 1.3221 | 0.0496 |

Between those rows, the 1.0×10¹⁷ holes per cm³ of a net doping of 10¹⁷ have this σ/τ, in the same unit:

```
    0.2130     0.3575     0.0012
    0.3575     0.6290     0.0020
    0.0012     0.0020     0.0001
```

Dividing by ne²/mₑ = 0.2818, also in that unit, gives 1/m in 1/mₑ:

```
    0.756     1.269     0.004
    1.269     2.232     0.007
    0.004     0.007     0.000
```

Its principal masses are 0.34 along [1 1 0], over 30 along [2 −1 0] and over 30 along [0 0 1]. The conductivity mass of grains side by side is their harmonic mean, 1.00 mₑ. The Fermi level lies 0.171 eV from the edge, inside the gap, where one parabolic band of free electrons would hold 3.41×10¹⁶ per cm³. The density-of-states mass is therefore (1.00×10¹⁷/3.41×10¹⁶)^(2/3) = 2.05 mₑ.

With four different tenths of the k-points left out of the fit, though never the two at the edges, the conductivity mass is 1.000, 1.007, 0.9949 and 0.9955. Its largest change, 0.0090 mₑ, is taken as the error from the sampling.

For electrons at 300 K, BoltzTraP2 returned these densities and conductivities, with σ/τ in 10¹⁶ S/(m s):

| Fermi level into the band (eV) | Electrons per cm³ | xx | xy | xz | yy | yz | zz |
| --- | --- | --- | --- | --- | --- | --- | --- |
| −0.250 | 1.20×10¹⁶ | 0.0105 | 0.0179 | 0.0001 | 0.0313 | 0.0001 | 0.0000 |
| −0.230 | 2.61×10¹⁶ | 0.0227 | 0.0387 | 0.0001 | 0.0678 | 0.0002 | 0.0000 |
| −0.210 | 5.66×10¹⁶ | 0.0491 | 0.0839 | 0.0003 | 0.1469 | 0.0005 | 0.0000 |
| −0.190 | 1.23×10¹⁷ | 0.1064 | 0.1819 | 0.0006 | 0.3183 | 0.0010 | 0.0000 |
| −0.170 | 2.66×10¹⁷ | 0.2306 | 0.3941 | 0.0013 | 0.6897 | 0.0022 | 0.0000 |
| −0.150 | 5.75×10¹⁷ | 0.4994 | 0.8536 | 0.0028 | 1.4937 | 0.0047 | 0.0001 |
| −0.130 | 1.24×10¹⁸ | 1.0806 | 1.8471 | 0.0060 | 3.2321 | 0.0102 | 0.0002 |
| −0.110 | 2.69×10¹⁸ | 2.3333 | 3.9887 | 0.0129 | 6.9795 | 0.0221 | 0.0004 |
| −0.090 | 5.78×10¹⁸ | 5.0162 | 8.5760 | 0.0277 | 15.0061 | 0.0474 | 0.0009 |
| −0.070 | 1.23×10¹⁹ | 10.6839 | 18.2715 | 0.0589 | 31.9688 | 0.1011 | 0.0019 |
| −0.050 | 2.57×10¹⁹ | 22.3284 | 38.2092 | 0.1232 | 66.8439 | 0.2114 | 0.0039 |
| −0.030 | 5.18×10¹⁹ | 45.0037 | 77.0998 | 0.2484 | 134.8450 | 0.4265 | 0.0078 |
| −0.010 | 9.80×10¹⁹ | 85.2583 | 146.3350 | 0.4709 | 255.8250 | 0.8094 | 0.0148 |

Between those rows, the 1.0×10¹⁷ electrons per cm³ of a net doping of 10¹⁷ have this σ/τ, in the same unit:

```
    0.0868     0.1484     0.0005
    0.1484     0.2597     0.0008
    0.0005     0.0008     0.0000
```

Dividing by ne²/mₑ = 0.2818, also in that unit, gives 1/m in 1/mₑ:

```
    0.308     0.527     0.002
    0.527     0.921     0.003
    0.002     0.003     0.000
```

Its principal masses are 0.82 along [1 1 0], over 30 along [2 −1 0] and over 30 along [0 0 1]. The conductivity mass of grains side by side is their harmonic mean, 2.44 mₑ. The Fermi level lies 0.195 eV from the edge, inside the gap, where one parabolic band of free electrons would hold 1.32×10¹⁶ per cm³. The density-of-states mass is therefore (1.00×10¹⁷/1.32×10¹⁶)^(2/3) = 3.86 mₑ.

With four different tenths of the k-points left out of the fit, though never the two at the edges, the conductivity mass is 2.438, 2.439, 2.428 and 2.434. Its largest change, 0.012 mₑ, is taken as the error from the sampling. BoltzTraP2's four fits and sums, for both carriers, took 16 s on 4 CPUs (AMD EPYC).

Hotter carriers reach further from the edge, where a band is no longer a parabola and other valleys begin:

| Carriers | T (K) | Lightest | Middle | Heaviest | Conductivity mass | Density-of-states mass |
| --- | --- | --- | --- | --- | --- | --- |
| holes | 300 | 0.338 | over 30 | over 30 | 1.00 | 2.05 |
| holes | 600 | 0.448 | 18.2 | over 30 | 1.31 | 1.83 |
| holes | 900 | 0.670 | 11.5 | over 30 | 1.89 | 1.92 |
| electrons | 300 | 0.817 | over 30 | over 30 | 2.44 | 3.86 |
| electrons | 600 | 0.855 | over 30 | over 30 | 2.56 | 3.02 |
| electrons | 900 | 0.936 | over 30 | over 30 | 2.80 | 2.61 |

### The undoped crystal

A band holds carriers as N = 2(m kT/2πħ²)^(3/2) levels at its edge would, with m the density-of-states mass above. Heat then excites nᵢ = √(N_c N_v) exp(−E_g/2kT) of each kind. The gap is 1.010 eV, as these bands have it, and is kept at its value for atoms at rest.

| T (K) | N_c (per cm³) | N_v (per cm³) | E_g/2kT | nᵢ (per cm³) | Fermi level above the valence top (eV) |
| --- | --- | --- | --- | --- | --- |
| 300 | 1.91×10²⁰ | 7.35×10¹⁹ | 19.53 | 3.89×10¹¹ | 0.493 |
| 600 | 3.73×10²⁰ | 1.75×10²⁰ | 9.77 | 1.46×10¹⁶ | 0.485 |
| 900 | 5.48×10²⁰ | 3.48×10²⁰ | 6.51 | 6.49×10¹⁷ | 0.487 |

### Limits

A mass's error bar is its largest change when a tenth of the k-points is left out of the fit. That covers the sampling alone, and not the functional or the model. Along [2 −1 0] and [0 0 1] the holes' mass is over 3, so their motion that way would be by hopping, and band transport's values along it aren't to be believed. Along [2 −1 0] and [0 0 1] the electrons' mass is over 3, so their motion that way would be by hopping, and band transport's values along it aren't to be believed. Spin–orbit coupling is left out of S13, though heavy elements make up much of a band edge in the run that relaxed the cell, so that side's mass is uncertain. Any open shell's filling is the one in which the run settled, and wasn't compared with others. No Boltzmann mobility is given. Moments that heat has disordered would scatter the carriers and change their bands, which this calculation leaves out. Whether the crystal can be doped is a question for its defects.

## Thermoelectric transport in CuBPbBr7 (S13)

The bands are VASP's, in r²SCAN, with a Hubbard U where the polymorph has one.

The values are those of state S13, which stands for the polymorph. The bands, and any rates of scattering, are those of the calculation of the carriers.

### From the bands alone

The Seebeck coefficient S is the mean entropy that a carrier takes with it, over its charge. It depends on how the time between collisions changes with energy, and not on its size, so with few carriers, all of one kind, the bands nearly settle it. Rigid bands are filled to each doping. Two simple models show how much it hangs on the scattering: one time for all carriers, and a rate in proportion to the density of states, as sound waves give. σ/τ is the conductivity for each second of that one time. A mean S is tr(σS)/tr σ, in which each direction counts by its conductivity, so off-diagonal terms can put it outside the three entries shown. The second model's rate can turn the sign of S, which is that model's doing and no prediction. Where heat excites about as many carriers as the doping gives, electrons and holes cancel in S, which then hangs on the gap and on the ratio of their times.

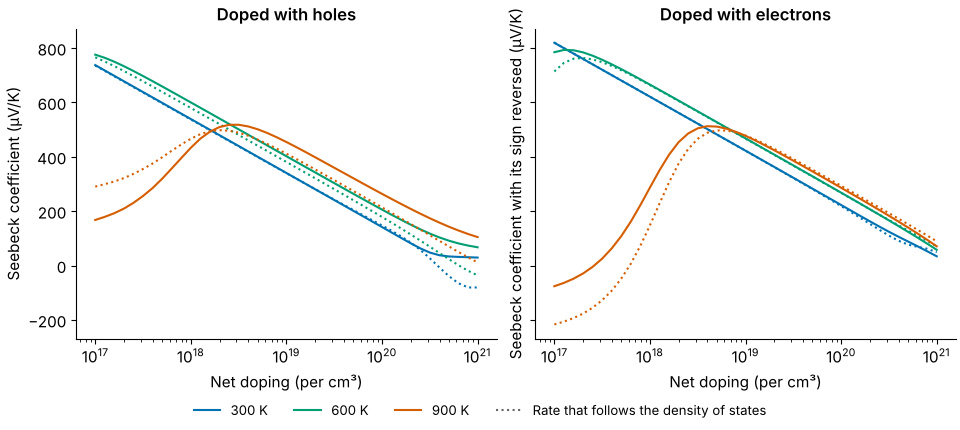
The Seebeck coefficient of CuBPbBr7 (S13) from its bands alone, for grains side by side. Solid lines give every carrier the same time between collisions, and dotted ones a rate of scattering in proportion to the density of states.

With holes, BoltzTraP2's sums give the following, with S in μV/K:

| T (K) | Net doping per cm³ | Fermi level into the band (eV) | S xx | S yy | S zz | Mean S | Mean S in the second model | σ/τ (S/(m s)) |
| --- | --- | --- | --- | --- | --- | --- | --- | --- |
| 300 | 10¹⁷ | −0.171 | +747 | +741 | +951 | +737 | +736 | 2.81×10¹⁵ |
| 300 | 3×10¹⁷ | −0.142 | +653 | +647 | +857 | +643 | +641 | 8.42×10¹⁵ |
| 300 | 10¹⁸ | −0.111 | +549 | +543 | +753 | +539 | +537 | 2.81×10¹⁶ |
| 300 | 3×10¹⁸ | −0.082 | +455 | +448 | +660 | +444 | +443 | 8.41×10¹⁶ |
| 300 | 10¹⁹ | −0.050 | +353 | +345 | +560 | +340 | +340 | 2.80×10¹⁷ |
| 300 | 3×10¹⁹ | −0.018 | +265 | +252 | +475 | +246 | +247 | 8.32×10¹⁷ |
| 300 | 10²⁰ | +0.026 | +198 | +157 | +395 | +142 | +148 | 2.68×10¹⁸ |
| 300 | 3×10²⁰ | +0.096 | +224 | +99 | +311 | +51 | +34 | 6.71×10¹⁸ |
| 300 | 10²¹ | +0.197 | +97 | +32 | +219 | +29 | −81 | 1.07×10¹⁹ |
| 600 | 10¹⁷ | −0.385 | +944 | +813 | +1135 | +776 | +766 | 2.22×10¹⁵ |
| 600 | 3×10¹⁷ | −0.329 | +856 | +736 | +1043 | +701 | +682 | 6.47×10¹⁵ |
| 600 | 10¹⁸ | −0.267 | +754 | +634 | +939 | +600 | +580 | 2.15×10¹⁶ |
| 600 | 3×10¹⁸ | −0.210 | +659 | +540 | +844 | +506 | +485 | 6.44×10¹⁶ |
| 600 | 10¹⁹ | −0.147 | +556 | +436 | +740 | +402 | +381 | 2.14×10¹⁷ |
| 600 | 3×10¹⁹ | −0.088 | +462 | +342 | +642 | +308 | +285 | 6.31×10¹⁷ |
| 600 | 10²⁰ | −0.017 | +361 | +239 | +529 | +206 | +179 | 1.99×10¹⁸ |
| 600 | 3×10²⁰ | +0.062 | +263 | +148 | +410 | +121 | +75 | 4.98×10¹⁸ |
| 600 | 10²¹ | +0.172 | +146 | +71 | +264 | +67 | −36 | 9.85×10¹⁸ |
| 900 | 10¹⁷ | −0.481 | +675 | +276 | +930 | +168 | +290 | 1.65×10¹⁶ |
| 900 | 3×10¹⁷ | −0.470 | +688 | +342 | +919 | +250 | +351 | 1.73×10¹⁶ |
| 900 | 10¹⁸ | −0.432 | +704 | +487 | +881 | +433 | +466 | 2.28×10¹⁶ |
| 900 | 3×10¹⁸ | −0.365 | +668 | +547 | +808 | +518 | +491 | 4.79×10¹⁶ |
| 900 | 10¹⁹ | −0.274 | +577 | +477 | +708 | +454 | +411 | 1.49×10¹⁷ |
| 900 | 3×10¹⁹ | −0.188 | +483 | +386 | +612 | +364 | +319 | 4.38×10¹⁷ |
| 900 | 10²⁰ | −0.089 | +378 | +284 | +504 | +264 | +214 | 1.39×10¹⁸ |
| 900 | 3×10²⁰ | +0.009 | +280 | +194 | +399 | +178 | +116 | 3.66×10¹⁸ |
| 900 | 10²¹ | +0.137 | +170 | +110 | +271 | +105 | +11 | 8.54×10¹⁸ |

With four different tenths of the k-points left out of the fit, the mean S at 300 K and 10¹⁹ holes per cm³ is +339.7, +340.3, +338.3 and +339.1.

With electrons, BoltzTraP2's sums give the following, with S in μV/K:

| T (K) | Net doping per cm³ | Fermi level into the band (eV) | S xx | S yy | S zz | Mean S | Mean S in the second model | σ/τ (S/(m s)) |
| --- | --- | --- | --- | --- | --- | --- | --- | --- |
| 300 | 10¹⁷ | −0.195 | −753 | −804 | −811 | −819 | −820 | 1.15×10¹⁵ |
| 300 | 3×10¹⁷ | −0.167 | −658 | −709 | −716 | −725 | −725 | 3.47×10¹⁵ |
| 300 | 10¹⁸ | −0.136 | −554 | −605 | −612 | −621 | −621 | 1.16×10¹⁶ |
| 300 | 3×10¹⁸ | −0.107 | −459 | −511 | −518 | −526 | −526 | 3.47×10¹⁶ |
| 300 | 10¹⁹ | −0.075 | −355 | −407 | −414 | −422 | −422 | 1.16×10¹⁷ |
| 300 | 3×10¹⁹ | −0.046 | −260 | −311 | −319 | −327 | −326 | 3.47×10¹⁷ |
| 300 | 10²⁰ | −0.009 | −156 | −206 | −213 | −223 | −219 | 1.16×10¹⁸ |
| 300 | 3×10²⁰ | +0.036 | −75 | −112 | −116 | −129 | −115 | 3.49×10¹⁸ |
| 300 | 10²¹ | +0.137 | −24 | −35 | −5 | −34 | −49 | 1.03×10¹⁹ |
| 600 | 10¹⁷ | −0.424 | −315 | −663 | +362 | −785 | −714 | 1.17×10¹⁵ |
| 600 | 3×10¹⁷ | −0.368 | −646 | −732 | −493 | −761 | −751 | 3.33×10¹⁵ |
| 600 | 10¹⁸ | −0.306 | −611 | −652 | −620 | −665 | −664 | 1.10×10¹⁶ |
| 600 | 3×10¹⁸ | −0.249 | −523 | −560 | −548 | −571 | −570 | 3.30×10¹⁶ |
| 600 | 10¹⁹ | −0.186 | −420 | −456 | −447 | −468 | −467 | 1.10×10¹⁷ |
| 600 | 3×10¹⁹ | −0.128 | −326 | −362 | −351 | −373 | −372 | 3.30×10¹⁷ |
| 600 | 10²⁰ | −0.061 | −223 | −258 | −246 | −268 | −267 | 1.09×10¹⁸ |
| 600 | 3×10²⁰ | +0.012 | −135 | −163 | −145 | −171 | −172 | 3.21×10¹⁸ |
| 600 | 10²¹ | +0.139 | −48 | −64 | −18 | −58 | −70 | 9.27×10¹⁸ |
| 900 | 10¹⁷ | −0.517 | +658 | +203 | +940 | +76 | +217 | 1.60×10¹⁶ |
| 900 | 3×10¹⁷ | −0.505 | +639 | +128 | +949 | −18 | +134 | 1.59×10¹⁶ |
| 900 | 10¹⁸ | −0.468 | +555 | −89 | +968 | −287 | −148 | 1.80×10¹⁶ |
| 900 | 3×10¹⁸ | −0.400 | +248 | −318 | +890 | −502 | −459 | 3.35×10¹⁶ |
| 900 | 10¹⁹ | −0.310 | −270 | −428 | +238 | −477 | −478 | 1.02×10¹⁷ |
| 900 | 3×10¹⁹ | −0.223 | −336 | −379 | −239 | −390 | −396 | 3.01×10¹⁷ |
| 900 | 10²⁰ | −0.125 | −255 | −281 | −246 | −286 | −293 | 9.93×10¹⁷ |
| 900 | 3×10²⁰ | −0.024 | −164 | −186 | −155 | −188 | −197 | 2.89×10¹⁸ |
| 900 | 10²¹ | +0.134 | −62 | −77 | −26 | −71 | −89 | 8.20×10¹⁸ |

With four different tenths of the k-points left out of the fit, the mean S at 300 K and 10¹⁹ electrons per cm³ is −422.0, −422.1, −421.7 and −422.0.

### Limits

The error bar on a Seebeck coefficient from the bands alone is its largest change when a tenth of the k-points is left out of the fit. That covers the sampling alone, and not the functional or the model. Along [2 −1 0] and [0 0 1] the holes' mass is over 3, so their motion that way would be by hopping, and band transport's values along it aren't to be believed. Along [2 −1 0] and [0 0 1] the electrons' mass is over 3, so their motion that way would be by hopping, and band transport's values along it aren't to be believed. Spin–orbit coupling is left out of S13, though heavy elements make up much of a band edge in the run that relaxed the cell, so that side's mass is uncertain. U − J is 3.1 eV on Cu d, as fixed by matching HSE06's moment in this compound. The moments were started parallel, as in the lowest of the calculated orders that fit this cell, and the cell ended with 2.0 μB. That state is kept at every temperature. That parts the two spins' edges by 158 meV for holes and over 1.2 eV for electrons. Once heat disorders the moments both spins would count alike, which can double a band's effective density of states and add up to (k/e) ln 2 to the size of its Seebeck coefficient. Any open shell's filling is the one in which the run settled, and wasn't compared with others. No power factor is given. Moments that heat has disordered would scatter the carriers and change their bands, which this calculation leaves out. The bands are taken as rigid, and as they are at 0 K. Whether the crystal can be doped so far, or survives these temperatures, isn't decided here.
